# Simulated properties of Na9CaCu9Hg6Pd2Br36, polymorph S6

The nominal charges in Na9CaCu9Hg6Pd2Br36 are Na +1, Ca +2, Cu +1, Hg +2, Pd +2 and Br -1. A structure search gave the polymorphs and their orderings their names. “The learned potential” is the interatomic potential of that search. Our DFT code, like VASP, is a plane-wave DFT code. These logs supplement a report on the compound, whose other calculations supply the inputs that aren't derived here.

S6, an ordered state, as relaxed in r²SCAN+rVV10 with no U, in fractional coordinates:
P1; a 11.889, b 12.407, c 14.021, α 106.1, β 105.2, γ 110.8
Na 0.880 0.074 0.861
Na 0.872 0.402 0.860
Na 0.724 0.576 0.517
Na 0.382 0.557 0.843
Na 0.722 0.905 0.512
Na 0.715 0.229 0.510
Na 0.888 0.735 0.849
Na 0.565 0.073 0.176
Na 0.568 0.417 0.174
Ca 0.560 0.738 0.187
Cu 0.229 0.800 0.695
Cu 0.565 0.192 0.889
Cu 0.197 0.121 0.677
Cu 0.436 0.310 0.330
Cu 0.191 0.784 0.184
Cu 0.338 0.571 0.488
Cu 0.182 0.459 0.192
Cu 0.180 0.378 0.945
Cu 0.200 0.117 0.185
Hg 0.532 0.369 0.675
Hg 0.978 0.922 0.328
Hg 0.923 0.226 0.338
Hg 0.956 0.594 0.350
Hg 0.213 0.713 0.998
Hg 0.215 0.069 0.988
Pd 0.542 0.071 0.685
Pd 0.552 0.743 0.683
Br 0.987 0.986 0.017
Br 0.769 0.146 0.687
Br 0.470 0.790 0.526
Br 0.986 0.981 0.526
Br 0.009 0.334 0.013
Br 0.780 0.476 0.682
Br 0.466 0.124 0.530
Br 0.985 0.326 0.535
Br 0.983 0.664 0.024
Br 0.778 0.819 0.685
Br 0.455 0.448 0.498
Br 0.002 0.672 0.550
Br 0.324 0.658 0.677
Br 0.144 0.815 0.349
Br 0.811 0.463 0.155
Br 0.319 0.673 0.220
Br 0.321 0.003 0.689
Br 0.137 0.148 0.341
Br 0.787 0.789 0.139
Br 0.321 0.999 0.206
Br 0.294 0.319 0.667
Br 0.127 0.469 0.346
Br 0.800 0.128 0.139
Br 0.300 0.327 0.183
Br 0.645 0.322 0.345
Br 0.420 0.484 0.019
Br 0.131 0.155 0.831
Br 0.634 0.391 0.886
Br 0.663 0.660 0.347
Br 0.459 0.813 0.015
Br 0.119 0.485 0.828
Br 0.625 0.678 0.830
Br 0.660 0.990 0.343
Br 0.466 0.162 0.017
Br 0.149 0.822 0.841
Br 0.615 0.021 0.846
Na has 6 Br at 2.82–3.05 Å; Ca has 6 Br at 2.84–2.94 Å; Cu has 3 or 4 Br at 2.32–2.64 Å; Hg has 2 to 5 Br at 2.47–3.18 Å (uncounted ones from 3.02); Pd has 4 Br at 2.47–2.52 Å.
By those neighbours, the Na polyhedra share corners and edges with one another and form a three-dimensional network; no two Ca share an anion; the Cu polyhedra share corners with one another and form isolated groups and sheets; the Hg polyhedra share corners with one another and form isolated groups; no two Pd share an anion. All the bonds between cations and anions together form a three-dimensional network.

A calculation below may use another cell or other axes, or relax the structure again.

## Magnetism of Na9CaCu9Hg6Pd2Br36, polymorph S6

These runs look for the magnetic ground state. They fix a Hubbard U, try several fillings of the open shells, and go on to compare spin orders where there are any to compare.

Starting structure, polymorph S6, as r²SCAN+rVV10 relaxed it
atoms  volume (Å³ an atom)
63     27.000

Our DFT code, linear response in r²SCAN+U, polymorph S6, in a first state, with U in = Pd 4.0 eV, cell repeated 1×1×1
Crystal: 63 atoms, lattice volume = 1700.999 Å³
Pd (atom 55 and its equivalents): n₀ = 9.1730, χ₀ = -0.2433 eV⁻¹, χ = -0.1088 eV⁻¹, U = 5.086 eV
Pd (atom 56 and its equivalents): n₀ = 9.1529, χ₀ = -0.2177 eV⁻¹, χ = -0.1061 eV⁻¹, U = 4.832 eV

Our DFT code, linear response in r²SCAN+U, polymorph S6, in the lowest state of an earlier search, with U in = Pd 4.96 eV, cell repeated 1×1×1
Crystal: 63 atoms, lattice volume = 1700.999 Å³
Pd (atom 55 and its equivalents): n₀ = 9.1939, χ₀ = -0.3082 eV⁻¹, χ = -0.1029 eV⁻¹, U = 6.475 eV
Pd (atom 56 and its equivalents): n₀ = 9.1657, χ₀ = -0.2115 eV⁻¹, χ = -0.1044 eV⁻¹, U = 4.851 eV

Our DFT code, linear response in r²SCAN+U, polymorph S6, in the lowest state of the search below, with U in = Pd 5.66 eV, cell repeated 1×1×1
Crystal: 63 atoms, lattice volume = 1700.999 Å³
Pd (atom 55 and its equivalents): n₀ = 9.1992, χ₀ = -0.2696 eV⁻¹, χ = -0.0964 eV⁻¹, U = 6.664 eV
Pd (atom 56 and its equivalents): n₀ = 9.1763, χ₀ = -0.2098 eV⁻¹, χ = -0.1031 eV⁻¹, U = 4.930 eV



Occupation-matrix control in r²SCAN+U, polymorph S6, Pd with 9 electrons on one of the cell's two Pd ions, over which the whole cell's energy is shared, while the others start as they last ended: 5 of 5 starts converged (the shell has 5 high-spin fillings), and the lowest 5 are listed
start                                  above lowest (eV an ion)  gap (eV)  moments (μB)
↑ z2 xz yz x2-y2 xy, ↓ z2 xz yz xy     0.0000                    0.07      Pd +0.40,+0.08
↑ z2 xz yz x2-y2 xy, ↓ z2 yz x2-y2 xy  0.0082                    0.06      Pd +0.38,+0.07
↑ z2 xz yz x2-y2 xy, ↓ xz yz x2-y2 xy  0.0083                    0.06      Pd +0.38,+0.08
↑ z2 xz yz x2-y2 xy, ↓ z2 xz x2-y2 xy  0.0084                    0.06      Pd +0.39,+0.07
↑ z2 xz yz x2-y2 xy, ↓ z2 xz yz x2-y2  1.4870                    0.08      Cu |m| 0.00 to 0.11 Pd +1.01,+0.07

Occupation-matrix control in r²SCAN+U, polymorph S6, Pd with 8 electrons on one of the cell's two Pd ions, over which the whole cell's energy is shared, while the others start as they last ended: 12 of 12 starts converged, and the lowest 10 end within 1 meV an ion of each other
above lowest (eV an ion)  gap (eV)  moments (μB)
0.0000                    0.07      Pd +0.40,+0.09

Our DFT code, U-ramping in r²SCAN+U, polymorph S6 (some columns)
ramp step   1: up U = 0.0000 eV  F+E_penalty+E_count = -272437.97597356 eV  (n_scf = 26, accepted)
ramp step   2: up U = 0.2500 eV  F+E_penalty+E_count = -272437.83443769 eV  (n_scf = 10, accepted)
ramp step   3: up U = 0.5000 eV  F+E_penalty+E_count = -272437.69348211 eV  (n_scf = 11, accepted)
ramp step   4: up U = 1.0000 eV  F+E_penalty+E_count = -272437.41324039 eV  (n_scf = 11, accepted)
ramp step   5: up U = 1.5000 eV  F+E_penalty+E_count = -272437.13512149 eV  (n_scf = 11, accepted)
ramp step   6: up U = 2.2500 eV  F+E_penalty+E_count = -272436.72170151 eV  (n_scf = 12, accepted)
ramp step   7: up U = 3.0000 eV  F+E_penalty+E_count = -272436.31255925 eV  (n_scf = 12, accepted)
ramp step   8: up U = 3.7500 eV  F+E_penalty+E_count = -272435.90751125 eV  (n_scf = 12, accepted)
ramp step   9: up U = 4.5000 eV  F+E_penalty+E_count = -272435.50645104 eV  (n_scf = 12, accepted)
ramp step  10: up U = 5.2500 eV  F+E_penalty+E_count = -272435.10934497 eV  (n_scf = 13, accepted)
ramp step  11: up U = 5.6600 eV  F+E_penalty+E_count = -272434.89394286 eV  (n_scf = 12, accepted)

The routes to the ground state at that U, polymorph S6. Each is named for its start, which the run is free to leave. The fillings tried have the nominal charge's count of electrons, or one within an electron of it. Where none of them beat the state that the search began with, an element's lowest filling is that state's
route                          E (eV)         gap (eV)  moments (μB)
lowest of all                  -272434.91868  0.073     Pd +0.40,+0.08
each element's lowest filling  -272434.91864  0.073     Pd +0.40,+0.08
Our code's search              -272434.91103  0.063     Pd -0.38,-0.07
U-ramping                      -272434.89392  0.255     Pd -0.00,-0.00

The state that goes on, after relaxation of the cell and atoms in r²SCAN+U+D4, polymorph S6
state      atoms  volume (Å³ an atom)  space group  E (eV)         gap (eV)  moments (μB)
filling 1  63     27.676               P1           -272441.15216  0.027     Cu |m| 0.01 to 0.26 Pd +0.80,+0.80

The primitive cell to which the supercells and wavevectors below refer, and its spins, polymorph S6
a =  12.0208   0.0620   0.1002  (Å; length 12.021)
b =  -4.4200  11.6839  -0.0331  (Å; length 12.492)
c =  -3.7574  -5.6777  12.3572  (Å; length 14.109)
element  fractional position   moment (μB)
Pd       0.5556 0.0625 0.6700  +0.80
Pd       0.5641 0.7509 0.6911  +0.80

The lowest order after its own relaxation in r²SCAN+U+D4, polymorph S6. A supercell has its own k-mesh, so this energy doesn't compare with the primitive cell's
state         atoms  volume (Å³ an atom)  space group  E (eV)         gap (eV)  moments (μB)
lowest order  126    27.711               P1           -544882.22805  0.035     Cu |m| 0.01 to 0.26 Pd +0.80,+0.80,+0.80,-0.83



Our DFT code, the lowest of the runs with spin–orbit coupling, polymorph S6. Fully relativistic potentials give this energy a zero of its own.
r²SCAN+U gives a shell that isn't half full too little orbital moment, in an f shell by several times, so its orbital and total moments here are unreliable
Magnetization: |M| = 1.9874 μB,  M = (-1.5378, -1.2585, +0.0352) μB
E sigma→0 (E₀):  -544263.320497 eV
--- Hubbard shell moments (per corrected site; Tr N in electrons; μ in μ_B) ---
  shell 0 (Pd): Tr N=9.1259  μ_S=(+0.6227, +0.5035, -0.0111)  μ_L=(+0.0995, +0.0732, +0.0164)  μ=(+0.7222, +0.5766, +0.0053)
  shell 1 (Pd): Tr N=9.1394  μ_S=(+0.6129, +0.4967, -0.0111)  μ_L=(+0.0670, +0.0782, +0.0262)  μ=(+0.6799, +0.5749, +0.0152)
  shell 2 (Pd): Tr N=9.1255  μ_S=(+0.6250, +0.5056, -0.0111)  μ_L=(+0.0990, +0.0742, +0.0168)  μ=(+0.7240, +0.5798, +0.0057)
  shell 3 (Pd): Tr N=9.1326  μ_S=(-0.6303, -0.5117, +0.0112)  μ_L=(-0.0619, -0.0779, -0.0250)  μ=(-0.6921, -0.5896, -0.0138)

On the structure relaxed in HSE06+D4, polymorph S6 (126 atoms, P1, 27.522 Å³ an atom). The gaps are between the points of a coarse k-mesh, and so are upper limits
method and order          E (eV)         gap (eV)  net moment (μB)  moments (μB)
HSE06+D4, lowest order    -543989.46789  1.107     0.0              Cu |m| 0.00 to 0.12 Br |m| 0.00 to 0.11 Pd +0.01,+1.11,-0.01,-1.11
HSE06+D4, parallel spins  -543989.46788  1.104     4.0              Cu |m| 0.00 to 0.12 Br |m| 0.00 to 0.11 Pd +0.01,+1.11,+0.01,+1.11
runs in which some moments turned over or changed size, to under a third, and which so ended in another state than they started in: that relaxation
before its relaxations r²SCAN+U gave this order next to no gap, so these gaps come from the relaxations, from the exact exchange or from the coarse mesh

Our DFT code, HSE06+D4, polymorph S6: the lowest order once more, with slower mixing, since none of the final hybrid runs ended in it. It is on the structure that r²SCAN+U+D4 relaxed, at 500 eV and on a 1×1×1 k-mesh
Crystal: 126 atoms, lattice volume = 3491.592 Å³
Magnetization: -2.0000 μB (669.0000 up, 671.0000 down)
Absolute magnetization: 7.3526 μB (∫|ρ↑−ρ↓|, with the PAW one-centre terms)
E sigma→0 (E₀):  -543986.912491 eV
gap on that mesh (eV): 0.222
element  moment in r²SCAN+U (μB)  in HSE06 (μB)
Cu       -0.26                    -0.35
Pd       +0.80                    +0.69
Pd       +0.80                    +0.11
Cu       -0.26                    -0.38
Pd       +0.80                    +0.67
Pd       -0.83                    -1.01
runs in which some moments turned over or changed size, to under a third, and which so ended in another state than they started in: this one

### Limits

An order is the lowest only among the collinear ones that were tried, and on the one state of the open shells that they started from. Any temperature is for classical spins with fitted couplings. For an open f shell that isn't half filled, those leave out the shell's large anisotropy, and the temperature is no prediction.

## Charges and bonding of Na9CaCu9Hg6Pd2Br36 in polymorph S6

It is one ordered structure, in space group P1.

Bader's analysis divides space at the surfaces across which the electron density has no gradient, so that each nucleus has a basin. The basins were found in the density of all electrons, rebuilt from the projector-augmented waves, with the weights of Yu and Trinkle in critic2. The smooth valence density was then added up in them, since a grid can't resolve the cusps at the nuclei.

The cell has 63 atoms, and these vectors in Å, which fix the axes x, y and z and all fractional coordinates: a₁ = (11.9033, -0.0120, 0.0541); a₂ = (-4.3954, 11.6202, 0.0434); a₃ = (-3.7371, -5.6385, 12.3030). The density is that of r²SCAN+rVV10 in VASP at 600 eV, on a 3×2×2 mesh of k-points, and is tabulated on a grid of 200×216×240 points.

```
       N       E                     dE             d eps       ncg     rms          rms(c)
DAV:   1    -0.998364924099E+03   -0.99836E+03   -0.19426E+01  8352   0.191E+01    0.278E+01
DAV:   2    -0.103079827302E+04   -0.32433E+02   -0.14688E+02  8680   0.742E+01    0.129E+02
DAV:   3    -0.102183525973E+04    0.89630E+01   -0.59092E+01  8568   0.163E+01    0.720E+01
DAV:   4    -0.101993846410E+04    0.18968E+01   -0.35644E+01  8832   0.295E+01    0.499E+01
DAV:   5    -0.100499216826E+04    0.14946E+02   -0.14886E+02  9200   0.124E+01    0.188E+01
DAV:   6    -0.999803529025E+03    0.51886E+01   -0.16804E+01  8928   0.132E+01    0.101E+01
DAV:   7    -0.998127101017E+03    0.16764E+01   -0.27282E+00  8768   0.111E+01    0.694E+00
DAV:   8    -0.997425080996E+03    0.70202E+00   -0.13388E+00  9040   0.661E+00    0.534E+00
DAV:   9    -0.996961407639E+03    0.46367E+00   -0.52565E-01  9488   0.570E+00    0.434E+00
DAV:  10    -0.996627518288E+03    0.33389E+00   -0.54103E-01  9568   0.526E+00    0.315E+00
DAV:  11    -0.996414113367E+03    0.21340E+00   -0.35828E-01  9520   0.471E+00    0.192E+00
DAV:  12    -0.996342343974E+03    0.71769E-01   -0.26148E-01  9816   0.296E+00    0.968E-01
DAV:  13    -0.996328782556E+03    0.13561E-01   -0.67433E-02  8840   0.134E+00    0.553E-01
DAV:  14    -0.996324663612E+03    0.41189E-02   -0.18862E-02  8136   0.694E-01    0.342E-01
DAV:  15    -0.996323409625E+03    0.12540E-02   -0.12765E-02  8720   0.430E-01    0.150E-01
DAV:  16    -0.996323520031E+03   -0.11041E-03   -0.44129E-03  6984   0.261E-01    0.171E-01
DAV:  17    -0.996323501991E+03    0.18040E-04   -0.81073E-04  6968   0.133E-01    0.136E-01
DAV:  18    -0.996323430800E+03    0.71191E-04   -0.21289E-04  5760   0.618E-02    0.990E-02
DAV:  19    -0.996323276984E+03    0.15382E-03   -0.68718E-04  8336   0.181E-01    0.688E-02
DAV:  20    -0.996323150281E+03    0.12670E-03   -0.46348E-04  7600   0.114E-01    0.416E-02
DAV:  21    -0.996323132269E+03    0.18013E-04   -0.22654E-04  5912   0.699E-02    0.283E-02
DAV:  22    -0.996323125623E+03    0.66462E-05   -0.51183E-05  4496   0.317E-02
   1 F= -.99632313E+03 E0= -.99632313E+03  d E =-.227924E-11
```

This is critic2's table, with the atoms in order of atomic number. Volumes are in bohr³, each of 0.14818 Å³. The last column has the valence electrons in each basin, and the columns cp, ncp and mult, which label the sites, aren't used. Nor are Pop and Lap, the sums of the whole density and its Laplacian, which the cusps spoil.

```
* Integrated atomic properties
# Integrable properties 1 to 4
# Id   cp   ncp   Name  Z   mult     Volume            Pop             Lap          electrons
  1    1    1      Na   11  --   6.51496776E+01  1.01304241E+01 -3.17431483E-02  6.13091126E+00
  2    2    2      Na   11  --   6.44904828E+01  1.00798958E+01  1.93884210E+00  6.13130519E+00
  3    3    3      Na   11  --   6.49284586E+01  1.00878020E+01 -5.62013242E-02  6.12910849E+00
  4    4    4      Na   11  --   6.31393144E+01  1.01032824E+01 -2.06333753E-01  6.13539637E+00
  5    5    5      Na   11  --   6.48553210E+01  1.00868736E+01 -1.81008484E-01  6.13271512E+00
  6    6    6      Na   11  --   6.43977186E+01  1.00809484E+01 -2.02953952E-01  6.13304378E+00
  7    7    7      Na   11  --   6.46028546E+01  1.00792426E+01  6.83080292E-01  6.13274720E+00
  8    8    8      Na   11  --   6.31703016E+01  1.01255610E+01 -1.41680394E+00  6.13517893E+00
  9    9    9      Na   11  --   6.36809530E+01  1.00763821E+01  1.14477403E+00  6.13425204E+00
  10   10   10     Ca   20  --   9.26819404E+01  1.82595317E+01  1.27507581E-01  8.45280432E+00
  11   11   11     Cu   29  --   1.08011737E+02  2.78112140E+01 -1.31870405E+00  1.03964334E+01
  12   12   12     Cu   29  --   1.07382665E+02  2.76452397E+01  1.69391979E-01  1.04524780E+01
  13   13   13     Cu   29  --   1.06350711E+02  2.79649230E+01 -3.73464625E+00  1.04021692E+01
  14   14   14     Cu   29  --   1.08046354E+02  2.93563133E+01 -6.62306622E+00  1.05102508E+01
  15   15   15     Cu   29  --   9.47971623E+01  2.80101747E+01  1.02109612E+00  1.04097855E+01
  16   16   16     Cu   29  --   1.03999446E+02  2.77958520E+01 -2.50443067E+00  1.04290379E+01
  17   17   17     Cu   29  --   1.04280633E+02  2.77200216E+01 -1.07508861E+00  1.04370562E+01
  18   18   18     Cu   29  --   1.01760531E+02  2.79276593E+01 -4.82453095E-01  1.04592335E+01
  19   19   19     Cu   29  --   9.10602416E+01  3.14511280E+01 -9.38856833E+00  1.04515132E+01
  20   20   20     Br   35  --   2.46087438E+02  3.44467766E+01 -2.07859530E+00  7.52440893E+00
  21   21   21     Br   35  --   2.54689045E+02  3.68962110E+01 -2.81993239E+00  7.59688867E+00
  22   22   22     Br   35  --   2.29238784E+02  3.56400464E+01 -4.45327148E-01  7.44210430E+00
  23   23   23     Br   35  --   2.49884545E+02  3.69237281E+01  1.10446318E+01  7.49686376E+00
  24   24   24     Br   35  --   2.40696951E+02  3.60244884E+01 -1.65311660E+00  7.63558073E+00
  25   25   25     Br   35  --   2.60322843E+02  3.51835026E+01 -1.94122047E+00  7.65020035E+00
  26   26   26     Br   35  --   2.42021646E+02  3.76990363E+01 -2.04858868E-01  7.40755227E+00
  27   27   27     Br   35  --   2.66678441E+02  3.61007480E+01 -9.45453407E+00  7.41160273E+00
  28   28   28     Br   35  --   2.37953033E+02  3.43767169E+01 -4.75864045E+00  7.50361310E+00
  29   29   29     Br   35  --   2.54189824E+02  3.46189742E+01  3.76411304E+00  7.60039886E+00
  30   30   30     Br   35  --   2.13416157E+02  3.52658186E+01  2.40005420E+00  7.54920416E+00
  31   31   31     Br   35  --   2.48725628E+02  3.42328165E+01 -2.78966190E+00  7.43937308E+00
  32   32   32     Br   35  --   2.17655838E+02  3.51227529E+01  2.27095548E+00  7.43074228E+00
  33   33   33     Br   35  --   2.35730260E+02  3.42265785E+01 -2.06302180E+00  7.43949002E+00
  34   34   34     Br   35  --   2.54600785E+02  3.57861813E+01  5.39930390E+00  7.42388712E+00
  35   35   35     Br   35  --   2.25886202E+02  3.44458152E+01 -8.16095576E-01  7.58435696E+00
  36   36   36     Br   35  --   2.02639199E+02  3.48313039E+01  2.90765998E+00  7.39420043E+00
  37   37   37     Br   35  --   2.30569568E+02  3.47198928E+01  5.89187950E+00  7.44721040E+00
  38   38   38     Br   35  --   2.61657293E+02  3.45377215E+01 -3.60115565E+00  7.49846454E+00
  39   39   39     Br   35  --   2.26509599E+02  3.51850360E+01  3.52370988E+00  7.55964994E+00
  40   40   40     Br   35  --   2.37339507E+02  3.94038419E+01  5.77179705E+00  7.46510861E+00
  41   41   41     Br   35  --   2.15635531E+02  3.43023726E+01 -2.48240332E+00  7.49623363E+00
  42   42   42     Br   35  --   2.63798076E+02  3.53022605E+01  4.69162587E+00  7.41559410E+00
  43   43   43     Br   35  --   2.02365756E+02  3.43681807E+01  2.87920761E+00  7.52799992E+00
  44   44   44     Br   35  --   2.58666781E+02  3.45745610E+01  1.38833257E+01  7.72947189E+00
  45   45   45     Br   35  --   2.50924531E+02  3.45575678E+01 -9.34739300E+00  7.72700907E+00
  46   46   46     Br   35  --   2.33916981E+02  3.50310641E+01  1.57459338E+00  7.53354251E+00
  47   47   47     Br   35  --   2.36220272E+02  3.42181876E+01 -1.89820981E+00  7.51562330E+00
  48   48   48     Br   35  --   2.78189131E+02  3.45925950E+01  3.91863791E+00  7.82015106E+00
  49   49   49     Br   35  --   2.55430127E+02  3.43493131E+01  7.75296189E+00  7.57891082E+00
  50   50   50     Br   35  --   2.41322604E+02  3.50910579E+01  3.27592979E-01  7.56604382E+00
  51   51   51     Br   35  --   2.48076692E+02  3.46585460E+01 -1.73182939E+00  7.52283718E+00
  52   52   52     Br   35  --   2.78854658E+02  3.59523041E+01 -1.53309162E+01  7.81254020E+00
  53   53   53     Br   35  --   2.35481703E+02  4.02561314E+01  7.09095081E+00  7.52834964E+00
  54   54   54     Br   35  --   2.38982309E+02  3.42864667E+01 -1.34238939E+00  7.53200570E+00
  55   55   55     Br   35  --   2.29901330E+02  3.44555905E+01  5.27799008E-01  7.44740827E+00
  56   56   56     Pd   46  --   1.25612893E+02  4.40196849E+01  8.50677539E-01  1.75771348E+01
  57   57   57     Pd   46  --   1.24433779E+02  4.40038869E+01  6.76493860E-01  1.75544625E+01
  58   58   58     Hg   80  --   1.49763144E+02  7.74165519E+01 -6.04509889E+00  1.92862276E+01
  59   59   59     Hg   80  --   1.71003112E+02  7.63448493E+01  1.00312123E+01  1.93134255E+01
  60   60   60     Hg   80  --   1.71508778E+02  7.80008506E+01 -6.00205153E+00  1.93430323E+01
  61   61   61     Hg   80  --   1.74274109E+02  7.56132163E+01 -1.17578660E+00  1.93322245E+01
  62   62   62     Hg   80  --   1.52841744E+02  7.59346070E+01  1.80300044E+00  1.93766682E+01
  63   63   63     Hg   80  --   1.53577339E+02  7.58497185E+01  1.13736388E+00  1.93667826E+01
------------------------------------------------------------------------------------------------
  Sum                            1.15240605E+04  2.18364002E+03 -5.12847542E-11  5.80000001E+02
```

critic2 took 49.4 s, reading the grids included, with 16 threads (Intel(R) Xeon(R) Processor).

The basins hold 580.000 of the cell's 580 valence electrons, and fill 1707.69 of its 1707.69 Å³. An atom's charge is the valence count that the calculation gives it, less the electrons N in its basin. Its radius is that of a sphere of the basin's volume.

| Site | Atoms | Fractional position | Valence | N | Charge (e) | Volume (Å³) | Radius (Å) |
| --- | --- | --- | --- | --- | --- | --- | --- |
| Na1 | 1 | 0.881 0.076 0.864 | 7 | 6.131 | +0.869 | 9.65 | 1.32 |
| Na2 | 1 | 0.872 0.403 0.865 | 7 | 6.131 | +0.869 | 9.56 | 1.32 |
| Na3 | 1 | 0.723 0.576 0.520 | 7 | 6.129 | +0.871 | 9.62 | 1.32 |
| Na4 | 1 | 0.382 0.557 0.846 | 7 | 6.135 | +0.865 | 9.36 | 1.31 |
| Na5 | 1 | 0.722 0.905 0.515 | 7 | 6.133 | +0.867 | 9.61 | 1.32 |
| Na6 | 1 | 0.716 0.230 0.514 | 7 | 6.133 | +0.867 | 9.54 | 1.32 |
| Na7 | 1 | 0.888 0.735 0.852 | 7 | 6.133 | +0.867 | 9.57 | 1.32 |
| Na8 | 1 | 0.565 0.073 0.180 | 7 | 6.135 | +0.865 | 9.36 | 1.31 |
| Na9 | 1 | 0.568 0.417 0.177 | 7 | 6.134 | +0.866 | 9.44 | 1.31 |
| Ca | 1 | 0.560 0.738 0.191 | 10 | 8.453 | +1.547 | 13.73 | 1.49 |
| Cu1 | 1 | 0.229 0.800 0.698 | 11 | 10.396 | +0.604 | 16.01 | 1.56 |
| Cu2 | 1 | 0.563 0.191 0.891 | 11 | 10.453 | +0.547 | 15.91 | 1.56 |
| Cu3 | 1 | 0.197 0.122 0.681 | 11 | 10.402 | +0.598 | 15.76 | 1.56 |
| Cu4 | 1 | 0.436 0.311 0.333 | 11 | 10.510 | +0.490 | 16.01 | 1.56 |
| Cu5 | 1 | 0.190 0.785 0.187 | 11 | 10.410 | +0.590 | 14.05 | 1.50 |
| Cu6 | 1 | 0.339 0.571 0.491 | 11 | 10.429 | +0.571 | 15.41 | 1.54 |
| Cu7 | 1 | 0.183 0.460 0.196 | 11 | 10.437 | +0.563 | 15.45 | 1.55 |
| Cu8 | 1 | 0.181 0.378 0.949 | 11 | 10.459 | +0.541 | 15.08 | 1.53 |
| Cu9 | 1 | 0.200 0.117 0.188 | 11 | 10.451 | +0.549 | 13.49 | 1.48 |
| Hg1 | 1 | 0.533 0.370 0.679 | 20 | 19.286 | +0.714 | 22.19 | 1.74 |
| Hg2 | 1 | 0.978 0.924 0.332 | 20 | 19.313 | +0.687 | 25.34 | 1.82 |
| Hg3 | 1 | 0.924 0.228 0.341 | 20 | 19.343 | +0.657 | 25.42 | 1.82 |
| Hg4 | 1 | 0.957 0.595 0.353 | 20 | 19.332 | +0.668 | 25.82 | 1.83 |
| Hg5 | 1 | 0.212 0.712 0.001 | 20 | 19.377 | +0.623 | 22.65 | 1.76 |
| Hg6 | 1 | 0.214 0.068 0.989 | 20 | 19.367 | +0.633 | 22.76 | 1.76 |
| Pd1 | 1 | 0.543 0.072 0.689 | 18 | 17.577 | +0.423 | 18.61 | 1.64 |
| Pd2 | 1 | 0.552 0.743 0.686 | 18 | 17.555 | +0.445 | 18.44 | 1.64 |
| Br1 | 1 | 0.988 0.987 0.020 | 7 | 7.524 | -0.524 | 36.47 | 2.06 |
| Br2 | 1 | 0.769 0.147 0.691 | 7 | 7.597 | -0.597 | 37.74 | 2.08 |
| Br3 | 1 | 0.471 0.790 0.529 | 7 | 7.442 | -0.442 | 33.97 | 2.01 |
| Br4 | 1 | 0.987 0.982 0.530 | 7 | 7.497 | -0.497 | 37.03 | 2.07 |
| Br5 | 1 | 0.010 0.335 0.017 | 7 | 7.636 | -0.636 | 35.67 | 2.04 |
| Br6 | 1 | 0.780 0.476 0.686 | 7 | 7.650 | -0.650 | 38.58 | 2.10 |
| Br7 | 1 | 0.466 0.125 0.534 | 7 | 7.408 | -0.408 | 35.86 | 2.05 |
| Br8 | 1 | 0.985 0.327 0.538 | 7 | 7.412 | -0.412 | 39.52 | 2.11 |
| Br9 | 1 | 0.983 0.665 0.027 | 7 | 7.504 | -0.504 | 35.26 | 2.03 |
| Br10 | 1 | 0.778 0.819 0.688 | 7 | 7.600 | -0.600 | 37.67 | 2.08 |
| Br11 | 1 | 0.455 0.448 0.501 | 7 | 7.549 | -0.549 | 31.62 | 1.96 |
| Br12 | 1 | 0.002 0.673 0.553 | 7 | 7.439 | -0.439 | 36.86 | 2.06 |
| Br13 | 1 | 0.324 0.659 0.680 | 7 | 7.431 | -0.431 | 32.25 | 1.97 |
| Br14 | 1 | 0.144 0.816 0.352 | 7 | 7.439 | -0.439 | 34.93 | 2.03 |
| Br15 | 1 | 0.812 0.464 0.158 | 7 | 7.424 | -0.424 | 37.73 | 2.08 |
| Br16 | 1 | 0.318 0.673 0.223 | 7 | 7.584 | -0.584 | 33.47 | 2.00 |
| Br17 | 1 | 0.321 0.004 0.692 | 7 | 7.394 | -0.394 | 30.03 | 1.93 |
| Br18 | 1 | 0.137 0.149 0.343 | 7 | 7.447 | -0.447 | 34.17 | 2.01 |
| Br19 | 1 | 0.787 0.789 0.143 | 7 | 7.498 | -0.498 | 38.77 | 2.10 |
| Br20 | 1 | 0.321 0.000 0.210 | 7 | 7.560 | -0.560 | 33.57 | 2.00 |
| Br21 | 1 | 0.294 0.319 0.670 | 7 | 7.465 | -0.465 | 35.17 | 2.03 |
| Br22 | 1 | 0.128 0.469 0.349 | 7 | 7.496 | -0.496 | 31.95 | 1.97 |
| Br23 | 1 | 0.800 0.129 0.143 | 7 | 7.416 | -0.416 | 39.09 | 2.11 |
| Br24 | 1 | 0.301 0.327 0.186 | 7 | 7.528 | -0.528 | 29.99 | 1.93 |
| Br25 | 1 | 0.645 0.321 0.349 | 7 | 7.729 | -0.729 | 38.33 | 2.09 |
| Br26 | 1 | 0.420 0.485 0.022 | 7 | 7.727 | -0.727 | 37.18 | 2.07 |
| Br27 | 1 | 0.132 0.155 0.834 | 7 | 7.534 | -0.534 | 34.66 | 2.02 |
| Br28 | 1 | 0.634 0.390 0.890 | 7 | 7.516 | -0.516 | 35.00 | 2.03 |
| Br29 | 1 | 0.663 0.660 0.351 | 7 | 7.820 | -0.820 | 41.22 | 2.14 |
| Br30 | 1 | 0.459 0.812 0.019 | 7 | 7.579 | -0.579 | 37.85 | 2.08 |
| Br31 | 1 | 0.119 0.484 0.832 | 7 | 7.566 | -0.566 | 35.76 | 2.04 |
| Br32 | 1 | 0.624 0.677 0.832 | 7 | 7.523 | -0.523 | 36.76 | 2.06 |
| Br33 | 1 | 0.661 0.990 0.347 | 7 | 7.812 | -0.812 | 41.32 | 2.14 |
| Br34 | 1 | 0.465 0.161 0.021 | 7 | 7.528 | -0.528 | 34.89 | 2.03 |
| Br35 | 1 | 0.149 0.821 0.843 | 7 | 7.532 | -0.532 | 35.41 | 2.04 |
| Br36 | 1 | 0.616 0.022 0.849 | 7 | 7.447 | -0.447 | 34.07 | 2.01 |

For an error bar the charges were found again in r²SCAN with lighter settings: 500 eV, a 1×1×1 mesh, a grid of 180×180×200 points and no rVV10.

```
* Integrated atomic properties
# Integrable properties 1 to 4
# Id   cp   ncp   Name  Z   mult     Volume            Pop             Lap          electrons
  1    1    1      Na   11  --   6.52977489E+01  1.00995253E+01 -8.27620861E-01  6.12962580E+00
  2    2    2      Na   11  --   6.46568432E+01  1.01035215E+01 -7.34786150E+00  6.13027160E+00
  3    3    3      Na   11  --   6.50206245E+01  1.00813599E+01 -5.38691715E-02  6.12784335E+00
  4    4    4      Na   11  --   6.32217524E+01  1.00741236E+01 -1.67639198E+00  6.13403815E+00
  5    5    5      Na   11  --   6.49413980E+01  1.06002845E+01 -1.78548611E+00  6.13133938E+00
  6    6    6      Na   11  --   6.45011897E+01  1.00743900E+01 -5.25639341E-01  6.13205042E+00
  7    7    7      Na   11  --   6.47561112E+01  1.00366916E+01 -1.00373150E-01  6.13166083E+00
  8    8    8      Na   11  --   6.33011770E+01  1.02382900E+01 -8.08723500E-01  6.13406686E+00
  9    9    9      Na   11  --   6.38330023E+01  1.01420039E+01 -1.05803376E-01  6.13311513E+00
  10   10   10     Ca   20  --   9.28340523E+01  1.90654903E+01 -1.27284100E+00  8.45226813E+00
  11   11   11     Cu   29  --   1.07953072E+02  2.72873184E+01  3.98194046E-01  1.03919937E+01
  12   12   12     Cu   29  --   1.06823923E+02  2.78381869E+01 -7.63265052E-01  1.04448825E+01
  13   13   13     Cu   29  --   1.06197363E+02  2.76080340E+01 -1.93153659E+00  1.03974980E+01
  14   14   14     Cu   29  --   1.08269009E+02  2.73714519E+01  4.85181378E+00  1.05088044E+01
  15   15   15     Cu   29  --   9.43172001E+01  2.80793421E+01  2.81842335E+00  1.04002966E+01
  16   16   16     Cu   29  --   1.03795152E+02  3.24968968E+01  6.70790940E+00  1.04234541E+01
  17   17   17     Cu   29  --   1.03866955E+02  2.86432720E+01 -4.23778482E+00  1.04342726E+01
  18   18   18     Cu   29  --   1.01637774E+02  2.77865481E+01  1.25530742E+00  1.04551946E+01
  19   19   19     Cu   29  --   9.07332551E+01  2.79812218E+01  3.62183819E+00  1.04416905E+01
  20   20   20     Br   35  --   2.46264124E+02  3.50656977E+01  2.30671843E+00  7.52797564E+00
  21   21   21     Br   35  --   2.54700055E+02  3.48463314E+01 -2.14978157E+00  7.60038985E+00
  22   22   22     Br   35  --   2.29029200E+02  3.41303244E+01  8.82105258E-01  7.44296039E+00
  23   23   23     Br   35  --   2.49974723E+02  3.49034778E+01 -3.87805092E+00  7.49990470E+00
  24   24   24     Br   35  --   2.40820668E+02  3.41598196E+01 -4.90984313E+00  7.63665662E+00
  25   25   25     Br   35  --   2.60150253E+02  3.44079146E+01  8.38221233E-02  7.65050744E+00
  26   26   26     Br   35  --   2.41837724E+02  3.43794283E+01  1.32547612E+00  7.40886589E+00
  27   27   27     Br   35  --   2.66750981E+02  3.39830807E+01 -9.69630873E-01  7.41284306E+00
  28   28   28     Br   35  --   2.38222547E+02  3.40447348E+01 -1.62917879E+01  7.50849074E+00
  29   29   29     Br   35  --   2.54178530E+02  3.41431351E+01  4.26250237E-01  7.60310132E+00
  30   30   30     Br   35  --   2.13352762E+02  3.43823487E+01 -7.18267792E+00  7.55374928E+00
  31   31   31     Br   35  --   2.48795570E+02  3.41876880E+01 -1.09611633E+00  7.44246960E+00
  32   32   32     Br   35  --   2.17883061E+02  3.40665736E+01  2.61079348E+00  7.43676251E+00
  33   33   33     Br   35  --   2.35912810E+02  3.45512736E+01 -1.07091254E+00  7.44340758E+00
  34   34   34     Br   35  --   2.54626967E+02  3.39833258E+01  3.76968849E-01  7.42553108E+00
  35   35   35     Br   35  --   2.26181589E+02  3.42651094E+01 -1.50827847E+00  7.59169718E+00
  36   36   36     Br   35  --   2.03010891E+02  3.41985379E+01  4.54198041E-01  7.40006444E+00
  37   37   37     Br   35  --   2.30873626E+02  3.55873624E+01  4.60256896E-02  7.45072301E+00
  38   38   38     Br   35  --   2.61893116E+02  3.46671479E+01 -1.37402545E+00  7.50303354E+00
  39   39   39     Br   35  --   2.26598487E+02  3.97168620E+01 -3.51034933E+00  7.56605672E+00
  40   40   40     Br   35  --   2.37467696E+02  3.44099408E+01  1.00687697E+01  7.46668181E+00
  41   41   41     Br   35  --   2.15999764E+02  3.44883297E+01 -9.38626939E-01  7.50201346E+00
  42   42   42     Br   35  --   2.63882621E+02  3.41498251E+01  5.34271894E+00  7.41853224E+00
  43   43   43     Br   35  --   2.02361245E+02  3.50516915E+01  1.61615408E+00  7.53418177E+00
  44   44   44     Br   35  --   2.58614064E+02  3.64221235E+01  1.07165499E+01  7.73034446E+00
  45   45   45     Br   35  --   2.50885904E+02  3.42280722E+01 -4.55048506E+00  7.72787356E+00
  46   46   46     Br   35  --   2.33968165E+02  3.92226897E+01 -1.39427974E+00  7.54025549E+00
  47   47   47     Br   35  --   2.36331938E+02  3.81342750E+01  1.22552685E+01  7.51986497E+00
  48   48   48     Br   35  --   2.78051889E+02  3.44665122E+01 -1.03558518E+00  7.82151731E+00
  49   49   49     Br   35  --   2.55437606E+02  3.41342960E+01 -1.74360572E+00  7.58036728E+00
  50   50   50     Br   35  --   2.41496212E+02  3.55204349E+01 -1.91424641E-01  7.57128500E+00
  51   51   51     Br   35  --   2.48085547E+02  3.40737739E+01 -7.02688529E+00  7.52505421E+00
  52   52   52     Br   35  --   2.78696355E+02  3.50760715E+01  7.19366521E+00  7.81361558E+00
  53   53   53     Br   35  --   2.35631775E+02  3.58523968E+01  5.62865373E+00  7.53065574E+00
  54   54   54     Br   35  --   2.38873450E+02  3.69412701E+01  5.65325417E+00  7.53634370E+00
  55   55   55     Br   35  --   2.29921899E+02  3.90891105E+01 -9.91151244E-01  7.44901867E+00
  56   56   56     Pd   46  --   1.25435701E+02  4.55424226E+01  3.38105903E+00  1.75706851E+01
  57   57   57     Pd   46  --   1.24281957E+02  4.39456023E+01  2.03257678E+00  1.75437157E+01
  58   58   58     Hg   80  --   1.49532939E+02  7.86504954E+01 -8.82430330E+00  1.92780506E+01
  59   59   59     Hg   80  --   1.70735459E+02  8.12132667E+01  5.18256584E+00  1.93060547E+01
  60   60   60     Hg   80  --   1.71379765E+02  8.25612008E+01 -1.77499493E+01  1.93369824E+01
  61   61   61     Hg   80  --   1.73983886E+02  7.53873654E+01  6.53206905E+00  1.93247492E+01
  62   62   62     Hg   80  --   1.52637399E+02  8.72164548E+01  7.03019707E+00  1.93710375E+01
  63   63   63     Hg   80  --   1.53351947E+02  7.55782555E+01 -9.74398988E-01  1.93615659E+01
------------------------------------------------------------------------------------------------
  Sum                            1.15240605E+04  2.20063400E+03 -6.85900226E-11  5.80000003E+02
```

critic2 took 16.4 s, reading the grids included, with 16 threads (AMD EPYC).

Then they were found with those settings in the hybrid HSE06.

```
       N       E                     dE             d eps       ncg     rms          rms(c)
DAV:   1    -0.200260810246E+03   -0.20026E+03   -0.76307E+00   960   0.181E+01    0.384E+00
DAV:   2    -0.200312775370E+03   -0.51965E-01   -0.27041E+00   832   0.116E+01    0.447E+00
DAV:   3    -0.200300826831E+03    0.11949E-01   -0.85652E-01  1088   0.456E+00    0.388E+00
DAV:   4    -0.200308541933E+03   -0.77151E-02   -0.18836E-01   816   0.136E+00    0.316E+00
DAV:   5    -0.200298684275E+03    0.98577E-02   -0.39846E-02   752   0.131E+00    0.211E+00
DAV:   6    -0.200296826372E+03    0.18579E-02   -0.22098E-02   832   0.485E-01    0.143E+00
DAV:   7    -0.200295303660E+03    0.15227E-02   -0.10844E-03   352   0.236E-01    0.107E+00
DAV:   8    -0.200294313736E+03    0.98992E-03   -0.17422E-03   352   0.169E-01    0.780E-01
DAV:   9    -0.200293895088E+03    0.41865E-03   -0.11648E-03   352   0.162E-01    0.582E-01
DAV:  10    -0.200293687979E+03    0.20711E-03   -0.90131E-04   352   0.135E-01    0.427E-01
DAV:  11    -0.200293583948E+03    0.10403E-03   -0.65286E-04   352   0.129E-01    0.317E-01
DAV:  12    -0.200293546347E+03    0.37601E-04   -0.58159E-04   352   0.957E-02    0.234E-01
DAV:  13    -0.200293538417E+03    0.79296E-05   -0.40804E-04   352   0.952E-02    0.174E-01
DAV:  14    -0.200293543438E+03   -0.50204E-05   -0.33320E-04   352   0.728E-02
   1 F= -.20029354E+03 E0= -.20029354E+03  d E =-.425892E-16
```

```
* Integrated atomic properties
# Integrable properties 1 to 4
# Id   cp   ncp   Name  Z   mult     Volume            Pop             Lap          electrons
  1    1    1      Na   11  --   6.55665491E+01  1.01033345E+01 -1.10687018E+00  6.13327567E+00
  2    2    2      Na   11  --   6.49402978E+01  1.01075035E+01 -7.26826780E+00  6.13400967E+00
  3    3    3      Na   11  --   6.53178111E+01  1.00851886E+01 -4.60895760E-03  6.13156035E+00
  4    4    4      Na   11  --   6.34771760E+01  1.00780736E+01 -1.74598834E+00  6.13790276E+00
  5    5    5      Na   11  --   6.52167125E+01  1.06043332E+01 -1.65275444E+00  6.13538823E+00
  6    6    6      Na   11  --   6.47766074E+01  1.00782325E+01 -4.42843121E-01  6.13586021E+00
  7    7    7      Na   11  --   6.50193862E+01  1.00403573E+01 -1.07039249E-01  6.13554050E+00
  8    8    8      Na   11  --   6.35324961E+01  1.02425595E+01 -1.08442180E+00  6.13816996E+00
  9    9    9      Na   11  --   6.41064748E+01  1.01460644E+01 -6.02370118E-01  6.13679589E+00
  10   10   10     Ca   20  --   9.26189248E+01  1.90556169E+01 -1.26861387E+00  8.44250359E+00
  11   11   11     Cu   29  --   1.07521539E+02  2.73346422E+01  5.51487795E-01  1.04388091E+01
  12   12   12     Cu   29  --   1.05863799E+02  2.78717541E+01 -8.29140787E-01  1.04769727E+01
  13   13   13     Cu   29  --   1.05981909E+02  2.76610865E+01 -2.01987954E+00  1.04491762E+01
  14   14   14     Cu   29  --   1.06908318E+02  2.73829145E+01  4.21559741E+00  1.05199388E+01
  15   15   15     Cu   29  --   9.41087761E+01  2.81244109E+01  3.45327802E+00  1.04446874E+01
  16   16   16     Cu   29  --   1.03143509E+02  3.25353013E+01  6.37258909E+00  1.04614382E+01
  17   17   17     Cu   29  --   1.03187657E+02  2.86747149E+01 -4.25825404E+00  1.04653494E+01
  18   18   18     Cu   29  --   1.00928680E+02  2.78212656E+01  8.14588977E-01  1.04860945E+01
  19   19   19     Cu   29  --   9.06270999E+01  2.80208899E+01  2.18937511E+00  1.04806784E+01
  20   20   20     Br   35  --   2.46129151E+02  3.50571697E+01  1.91238388E+00  7.51983833E+00
  21   21   21     Br   35  --   2.53861320E+02  3.48278683E+01 -1.38217123E+00  7.58284377E+00
  22   22   22     Br   35  --   2.29355956E+02  3.41249103E+01  9.39902793E-01  7.43820439E+00
  23   23   23     Br   35  --   2.50814373E+02  3.49106584E+01 -4.75608228E+00  7.50655624E+00
  24   24   24     Br   35  --   2.41747304E+02  3.41632189E+01 -2.44229979E+00  7.63822227E+00
  25   25   25     Br   35  --   2.60017621E+02  3.44076055E+01 -1.29251687E-01  7.65056311E+00
  26   26   26     Br   35  --   2.41724265E+02  3.43705114E+01  1.19805905E+00  7.40009995E+00
  27   27   27     Br   35  --   2.67340205E+02  3.39898927E+01 -1.49453528E+00  7.41958699E+00
  28   28   28     Br   35  --   2.38215814E+02  3.40377867E+01 -1.59977037E+01  7.50173618E+00
  29   29   29     Br   35  --   2.53557737E+02  3.41312078E+01  9.85520699E-02  7.59312306E+00
  30   30   30     Br   35  --   2.14152043E+02  3.43847977E+01 -6.68070884E+00  7.55582016E+00
  31   31   31     Br   35  --   2.49651505E+02  3.41937964E+01 -8.11001458E-01  7.44803844E+00
  32   32   32     Br   35  --   2.17973263E+02  3.40569929E+01  2.48104046E+00  7.42792743E+00
  33   33   33     Br   35  --   2.37085714E+02  3.45619531E+01 -2.15200611E+00  7.45373426E+00
  34   34   34     Br   35  --   2.55306153E+02  3.39909841E+01  4.62042638E-01  7.43249513E+00
  35   35   35     Br   35  --   2.27054627E+02  3.42653621E+01 -1.76846017E+00  7.59134908E+00
  36   36   36     Br   35  --   2.03157811E+02  3.41872078E+01  6.13239413E-01  7.38839039E+00
  37   37   37     Br   35  --   2.32124720E+02  3.55982709E+01 -1.87323972E+00  7.46131735E+00
  38   38   38     Br   35  --   2.62595447E+02  3.46773332E+01 -1.46398247E+00  7.51369260E+00
  39   39   39     Br   35  --   2.27658800E+02  3.97197105E+01 -3.01928554E+00  7.56865770E+00
  40   40   40     Br   35  --   2.37899257E+02  3.44111161E+01  1.00099160E+01  7.46694659E+00
  41   41   41     Br   35  --   2.16953961E+02  3.44918370E+01 -7.48197788E-01  7.50418579E+00
  42   42   42     Br   35  --   2.64636341E+02  3.41581583E+01  3.68014162E+00  7.42695956E+00
  43   43   43     Br   35  --   2.03183032E+02  3.50469092E+01  1.73292764E+00  7.52838626E+00
  44   44   44     Br   35  --   2.59083084E+02  3.64228089E+01  1.06853951E+01  7.73021533E+00
  45   45   45     Br   35  --   2.51303397E+02  3.42304755E+01 -3.62003447E+00  7.72963281E+00
  46   46   46     Br   35  --   2.34924729E+02  3.92250269E+01 -1.54514983E+00  7.54207831E+00
  47   47   47     Br   35  --   2.37106822E+02  3.81409002E+01  1.22100319E+01  7.52557907E+00
  48   48   48     Br   35  --   2.78451011E+02  3.44685737E+01  7.06697709E-01  7.82351895E+00
  49   49   49     Br   35  --   2.55489497E+02  3.41332564E+01 -1.88447463E+00  7.58020211E+00
  50   50   50     Br   35  --   2.42004203E+02  3.55215143E+01  1.08692528E-01  7.57246662E+00
  51   51   51     Br   35  --   2.47852037E+02  3.40671929E+01 -6.60932362E+00  7.52023834E+00
  52   52   52     Br   35  --   2.78850374E+02  3.50786458E+01  2.79661749E+00  7.81663484E+00
  53   53   53     Br   35  --   2.35931184E+02  3.58500566E+01  5.56879991E+00  7.52816761E+00
  54   54   54     Br   35  --   2.39583712E+02  3.69465624E+01  4.91114939E+00  7.54202733E+00
  55   55   55     Br   35  --   2.29971775E+02  3.90785489E+01 -6.63648745E-01  7.43865317E+00
  56   56   56     Pd   46  --   1.24651760E+02  4.55128139E+01  3.16233606E+00  1.75376642E+01
  57   57   57     Pd   46  --   1.23674292E+02  4.39122983E+01  2.05728313E+00  1.75251832E+01
  58   58   58     Hg   80  --   1.47986433E+02  7.86059577E+01 -9.28887882E+00  1.92337514E+01
  59   59   59     Hg   80  --   1.68953380E+02  8.11750437E+01  1.11101612E+01  1.92684310E+01
  60   60   60     Hg   80  --   1.69748269E+02  8.25288972E+01 -1.49358780E+01  1.93053227E+01
  61   61   61     Hg   80  --   1.72065423E+02  7.53486489E+01  4.69163559E+00  1.92862051E+01
  62   62   62     Hg   80  --   1.50562281E+02  8.71512206E+01  6.87288629E+00  1.93062883E+01
  63   63   63     Hg   80  --   1.50826664E+02  7.55013738E+01  5.05580760E-02  1.92849165E+01
------------------------------------------------------------------------------------------------
  Sum                            1.15240605E+04  2.20063332E+03 -5.99883129E-11  5.80000003E+02
```

The error bar is the root of the sum of the squares of the two changes in each element's mean. It covers the settings and the choice between these two functionals, and not the choice of how to divide space.

| Element | First run (e) | Lighter settings (e) | HSE06 (e) | ± |
| --- | --- | --- | --- | --- |
| Na | +0.867 | +0.868 | +0.865 | 0.004 |
| Ca | +1.547 | +1.548 | +1.557 | 0.010 |
| Cu | +0.561 | +0.567 | +0.531 | 0.037 |
| Hg | +0.664 | +0.670 | +0.719 | 0.049 |
| Pd | +0.434 | +0.443 | +0.469 | 0.027 |
| Br | -0.535 | -0.538 | -0.538 | 0.003 |

Hirshfeld's rule divides space otherwise. It shares the density at each point among the atoms in proportion to their free, neutral densities, and usually gives smaller charges. Here it was applied to the smooth valence density of the first run.

```
* Integrated atomic properties
# Integrable properties 1 to 4
# Id   cp   ncp   Name  Z   mult     Volume            Pop             Lap          electrons
  1    1    1      Na   11  --   1.60714412E+02  1.08672567E+01  1.54089946E+00  6.85253083E+00
  2    2    2      Na   11  --   1.52815078E+02  1.08211316E+01  1.54357983E+00  6.85698041E+00
  3    3    3      Na   11  --   1.56630201E+02  1.08206481E+01  1.50439537E+00  6.84703176E+00
  4    4    4      Na   11  --   1.54332188E+02  1.08499736E+01  1.55339530E+00  6.86603085E+00
  5    5    5      Na   11  --   1.61292479E+02  1.08129460E+01  1.46128962E+00  6.84425720E+00
  6    6    6      Na   11  --   1.59846340E+02  1.08196115E+01  1.51895629E+00  6.85676515E+00
  7    7    7      Na   11  --   1.59673052E+02  1.08183076E+01  1.52711388E+00  6.85673179E+00
  8    8    8      Na   11  --   1.53596367E+02  1.08689043E+01  1.51749293E+00  6.86321631E+00
  9    9    9      Na   11  --   1.50274064E+02  1.08134205E+01  1.49072562E+00  6.85576363E+00
  10   10   10     Ca   20  --   2.32806817E+02  1.96434473E+01  2.87440430E+00  9.79863196E+00
  11   11   11     Cu   29  --   1.49728025E+02  2.82667701E+01  2.11658647E-01  1.08451726E+01
  12   12   12     Cu   29  --   1.39184334E+02  2.80702130E+01  1.74036727E-01  1.08720804E+01
  13   13   13     Cu   29  --   1.48444138E+02  2.84234284E+01  1.88984994E-01  1.08536256E+01
  14   14   14     Cu   29  --   1.33344675E+02  2.97173359E+01 -2.27297972E-02  1.08659852E+01
  15   15   15     Cu   29  --   1.30426212E+02  2.84624966E+01  1.81399933E-01  1.08568588E+01
  16   16   16     Cu   29  --   1.39762969E+02  2.82505600E+01  2.23310803E-01  1.08777955E+01
  17   17   17     Cu   29  --   1.38661049E+02  2.81569888E+01  1.30261108E-01  1.08672703E+01
  18   18   18     Cu   29  --   1.30451178E+02  2.83466949E+01  1.12652143E-01  1.08729205E+01
  19   19   19     Cu   29  --   1.22251619E+02  3.18791529E+01  1.57860447E-01  1.08739052E+01
  20   20   20     Br   35  --   2.06290406E+02  3.40577434E+01 -5.06030827E-01  7.14383833E+00
  21   21   21     Br   35  --   2.00893042E+02  3.64411185E+01 -7.16743487E-01  7.15364029E+00
  22   22   22     Br   35  --   1.99976191E+02  3.53426851E+01 -1.83844234E-01  7.15307593E+00
  23   23   23     Br   35  --   2.10928150E+02  3.65840789E+01 -3.68856122E-01  7.16470623E+00
  24   24   24     Br   35  --   1.96224292E+02  3.55546976E+01 -4.87728582E-01  7.17460300E+00
  25   25   25     Br   35  --   2.03862226E+02  3.46869935E+01 -8.55946370E-01  7.16465694E+00
  26   26   26     Br   35  --   2.14005485E+02  3.74382028E+01 -2.51505990E-01  7.15458377E+00
  27   27   27     Br   35  --   2.32255870E+02  3.58395513E+01 -3.14181510E-01  7.15822564E+00
  28   28   28     Br   35  --   2.00987929E+02  3.39961728E+01 -4.60371029E-01  7.13164778E+00
  29   29   29     Br   35  --   2.00724305E+02  3.41610158E+01 -6.90780505E-01  7.15441211E+00
  30   30   30     Br   35  --   1.80430875E+02  3.48677657E+01 -3.20583075E-01  7.15891615E+00
  31   31   31     Br   35  --   2.12238108E+02  3.39140873E+01 -3.24967246E-01  7.12867139E+00
  32   32   32     Br   35  --   1.89998288E+02  3.47976272E+01 -1.68103784E-01  7.11399217E+00
  33   33   33     Br   35  --   2.11139996E+02  3.39480159E+01 -2.22271413E-01  7.16627989E+00
  34   34   34     Br   35  --   2.20373968E+02  3.55148658E+01 -3.47272695E-01  7.16050796E+00
  35   35   35     Br   35  --   1.85036391E+02  3.39790263E+01 -5.66593298E-01  7.12766553E+00
  36   36   36     Br   35  --   1.81171814E+02  3.45419844E+01  6.41468385E-03  7.11241381E+00
  37   37   37     Br   35  --   2.05460509E+02  3.44393098E+01 -2.35524484E-01  7.17202933E+00
  38   38   38     Br   35  --   2.20932144E+02  3.41725459E+01 -5.85958220E-01  7.14378928E+00
  39   39   39     Br   35  --   1.89585548E+02  3.47830243E+01 -3.93723210E-01  7.16471419E+00
  40   40   40     Br   35  --   2.05759179E+02  3.90781003E+01 -3.16297848E-01  7.14687315E+00
  41   41   41     Br   35  --   1.87763492E+02  3.39590147E+01 -1.69984049E-01  7.15874642E+00
  42   42   42     Br   35  --   2.29462512E+02  3.50331408E+01 -3.28180458E-01  7.15448437E+00
  43   43   43     Br   35  --   1.70708323E+02  3.39410553E+01 -2.95071887E-01  7.10901749E+00
  44   44   44     Br   35  --   1.99410769E+02  3.40226484E+01 -8.22157959E-01  7.18827535E+00
  45   45   45     Br   35  --   1.94912718E+02  3.39973549E+01 -8.83577580E-01  7.17942858E+00
  46   46   46     Br   35  --   1.93229064E+02  3.46303258E+01 -4.27452428E-01  7.14011285E+00
  47   47   47     Br   35  --   1.99149763E+02  3.38502668E+01 -3.78337451E-01  7.15520675E+00
  48   48   48     Br   35  --   2.07717145E+02  3.39849152E+01 -1.13565260E+00  7.22619368E+00
  49   49   49     Br   35  --   2.07606743E+02  3.38745702E+01 -8.18287820E-01  7.11653230E+00
  50   50   50     Br   35  --   2.00435191E+02  3.46703496E+01 -5.65875413E-01  7.15398705E+00
  51   51   51     Br   35  --   2.07187099E+02  3.43188785E+01 -4.30827353E-01  7.19255501E+00
  52   52   52     Br   35  --   2.07671210E+02  3.53489606E+01 -1.13681726E+00  7.22277506E+00
  53   53   53     Br   35  --   1.95144825E+02  3.98546990E+01 -5.28397032E-01  7.13628918E+00
  54   54   54     Br   35  --   1.98884752E+02  3.39180068E+01 -4.52236517E-01  7.17031310E+00
  55   55   55     Br   35  --   1.98855035E+02  3.41470337E+01 -1.88340501E-01  7.14717605E+00
  56   56   56     Pd   46  --   1.32691950E+02  4.41388160E+01 -6.52149986E-01  1.76818390E+01
  57   57   57     Pd   46  --   1.32447013E+02  4.41343228E+01 -6.87216046E-01  1.76702036E+01
  58   58   58     Hg   80  --   1.75414436E+02  7.77586464E+01  1.24647346E-01  1.96188072E+01
  59   59   59     Hg   80  --   1.97303666E+02  7.66739070E+01  8.22365000E-02  1.96315690E+01
  60   60   60     Hg   80  --   1.97472171E+02  7.82924132E+01  5.79587820E-03  1.96232279E+01
  61   61   61     Hg   80  --   2.00844333E+02  7.59175850E+01  4.72997555E-02  1.96254263E+01
  62   62   62     Hg   80  --   1.71756191E+02  7.61948561E+01 -4.29588827E-03  1.96273305E+01
  63   63   63     Hg   80  --   1.75482155E+02  7.61303538E+01  6.60603803E-02  1.96377070E+01
------------------------------------------------------------------------------------------------
  Sum                            1.15240605E+04  2.18364002E+03 -5.83218085E-10  5.80000001E+02
```

critic2 took 96.5 s, reading the grids included, with 16 threads (Intel(R) Xeon(R) Processor).

| Element | Valence | Mean N | Hirshfeld charge (e) | Bader charge (e) |
| --- | --- | --- | --- | --- |
| Na | 7 | 6.855 | +0.145 | +0.867 |
| Ca | 10 | 9.799 | +0.201 | +1.547 |
| Cu | 11 | 10.865 | +0.135 | +0.561 |
| Hg | 20 | 19.627 | +0.373 | +0.664 |
| Pd | 18 | 17.676 | +0.324 | +0.434 |
| Br | 7 | 7.156 | -0.156 | -0.535 |

The nominal charges are oxidation states that were assumed with the composition, and not calculated, so they need not be this structure's. Against them the mean Bader charges are Na +0.87 for +1 (87%), Ca +1.55 for +2 (77%), Cu +0.56 for +1 (56%), Hg +0.66 for +2 (33%), Pd +0.43 for +2 (22%) and Br -0.53 for -1 (53%).

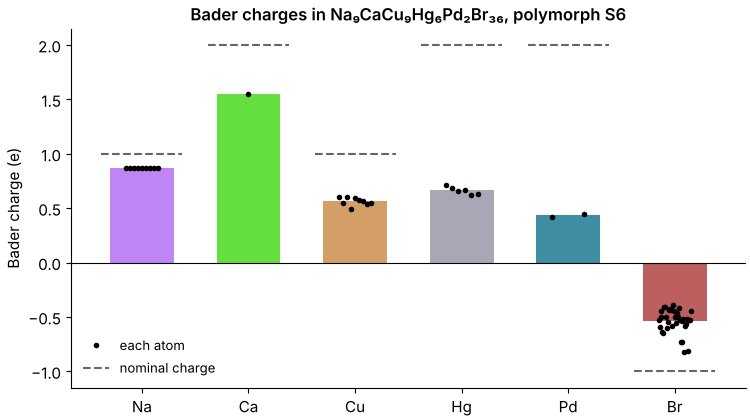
The Bader charge of each atom (dots) and each element's mean (bars), with the assumed nominal charges (dashed).

Neighbours are pairs with no third atom in the sphere that they span, and within 1.2 times either atom's nearest distance, with each distance scaled by the two covalent radii. A contact with under a fifth of the density of the densest one between the same elements is left out, as is one whose line dips twice. Along each pair's straight line the density of all electrons was interpolated, and its least value found. That lies close to the bond critical point of an unbent bond. It is low where closed shells touch, and higher where electrons are shared. Its place divides the distance into two radii.

| Pair | Distance (Å) | In the cell | Least density (e/Å³) | First radius (Å) | Second radius (Å) |
| --- | --- | --- | --- | --- | --- |
| Pd2–Br32 | 2.472 | 1 | 0.501 | 1.16 | 1.31 |
| Pd1–Br7 | 2.486 | 1 | 0.491 | 1.17 | 1.32 |
| Pd2–Br3 | 2.487 | 1 | 0.491 | 1.17 | 1.32 |
| Pd1–Br17 | 2.491 | 1 | 0.483 | 1.20 | 1.30 |
| Pd2–Br10 | 2.501 | 1 | 0.469 | 1.18 | 1.33 |
| Pd2–Br13 | 2.504 | 1 | 0.471 | 1.18 | 1.33 |
| Pd1–Br2 | 2.505 | 1 | 0.467 | 1.18 | 1.33 |
| Pd1–Br36 | 2.519 | 1 | 0.458 | 1.18 | 1.34 |
| Cu2–Br28 | 2.320 | 1 | 0.509 | 1.04 | 1.28 |
| Cu4–Br24 | 2.363 | 1 | 0.464 | 1.06 | 1.30 |
| Cu6–Br22 | 2.365 | 1 | 0.461 | 1.06 | 1.30 |
| Cu2–Br36 | 2.372 | 1 | 0.460 | 1.07 | 1.30 |
| Cu3–Br21 | 2.383 | 1 | 0.445 | 1.07 | 1.31 |
| Cu4–Br25 | 2.388 | 1 | 0.443 | 1.07 | 1.31 |
| Cu1–Br13 | 2.392 | 1 | 0.437 | 1.08 | 1.32 |
| Cu4–Br11 | 2.394 | 1 | 0.436 | 1.08 | 1.32 |
| Cu9–Br20 | 2.401 | 1 | 0.430 | 1.08 | 1.32 |
| Cu7–Br22 | 2.402 | 1 | 0.428 | 1.08 | 1.32 |
| Cu1–Br17 | 2.408 | 1 | 0.421 | 1.08 | 1.32 |
| Cu7–Br5 | 2.410 | 1 | 0.416 | 1.08 | 1.33 |
| Cu6–Br11 | 2.411 | 1 | 0.418 | 1.08 | 1.33 |
| Cu7–Br16 | 2.418 | 1 | 0.411 | 1.09 | 1.33 |
| Cu8–Br5 | 2.419 | 1 | 0.417 | 1.09 | 1.33 |
| Cu6–Br3 | 2.422 | 1 | 0.413 | 1.09 | 1.33 |
| Cu3–Br4 | 2.424 | 1 | 0.407 | 1.09 | 1.33 |
| Cu3–Br17 | 2.431 | 1 | 0.401 | 1.09 | 1.34 |
| Cu5–Br20 | 2.439 | 1 | 0.399 | 1.10 | 1.34 |
| Cu2–Br34 | 2.446 | 1 | 0.388 | 1.10 | 1.35 |
| Cu8–Br26 | 2.446 | 1 | 0.390 | 1.08 | 1.37 |
| Cu5–Br16 | 2.447 | 1 | 0.392 | 1.10 | 1.35 |
| Cu5–Br9 | 2.450 | 1 | 0.392 | 1.10 | 1.35 |
| Cu3–Br27 | 2.453 | 1 | 0.384 | 1.10 | 1.35 |
| Cu1–Br35 | 2.461 | 1 | 0.378 | 1.11 | 1.35 |
| Cu9–Br18 | 2.462 | 1 | 0.378 | 1.08 | 1.38 |
| Cu9–Br24 | 2.465 | 1 | 0.380 | 1.11 | 1.36 |
| Cu5–Br14 | 2.475 | 1 | 0.368 | 1.09 | 1.39 |
| Cu1–Br12 | 2.502 | 1 | 0.346 | 1.13 | 1.38 |
| Cu8–Br31 | 2.508 | 1 | 0.349 | 1.10 | 1.40 |
| Cu7–Br24 | 2.512 | 1 | 0.338 | 1.13 | 1.38 |
| Cu9–Br1 | 2.533 | 1 | 0.330 | 1.11 | 1.42 |
| Cu8–Br27 | 2.549 | 1 | 0.319 | 1.12 | 1.43 |
| Cu6–Br13 | 2.654 | 1 | 0.262 | 1.19 | 1.46 |
| Hg3–Br8 | 2.469 | 1 | 0.581 | 1.23 | 1.23 |
| Hg3–Br23 | 2.470 | 1 | 0.579 | 1.24 | 1.24 |
| Hg4–Br15 | 2.483 | 1 | 0.562 | 1.24 | 1.24 |
| Hg4–Br12 | 2.531 | 1 | 0.510 | 1.24 | 1.29 |
| Hg2–Br19 | 2.576 | 1 | 0.463 | 1.26 | 1.31 |
| Hg1–Br21 | 2.637 | 1 | 0.418 | 1.29 | 1.34 |
| Hg2–Br4 | 2.639 | 1 | 0.410 | 1.29 | 1.35 |
| Hg6–Br34 | 2.655 | 1 | 0.400 | 1.30 | 1.35 |
| Hg5–Br30 | 2.659 | 1 | 0.399 | 1.30 | 1.36 |
| Hg2–Br18 | 2.696 | 1 | 0.367 | 1.32 | 1.37 |
| Hg6–Br1 | 2.720 | 1 | 0.358 | 1.33 | 1.39 |
| Hg1–Br6 | 2.726 | 1 | 0.350 | 1.34 | 1.39 |
| Hg5–Br9 | 2.729 | 1 | 0.353 | 1.34 | 1.39 |
| Hg5–Br31 | 2.744 | 1 | 0.337 | 1.34 | 1.40 |
| Hg2–Br14 | 2.748 | 1 | 0.332 | 1.35 | 1.40 |
| Hg1–Br28 | 2.791 | 1 | 0.307 | 1.37 | 1.42 |
| Hg6–Br27 | 2.798 | 1 | 0.301 | 1.37 | 1.43 |
| Hg1–Br7 | 2.833 | 1 | 0.284 | 1.39 | 1.44 |
| Hg6–Br35 | 2.859 | 1 | 0.267 | 1.40 | 1.46 |
| Hg4–Br14 | 2.865 | 1 | 0.264 | 1.40 | 1.46 |
| Hg5–Br35 | 2.965 | 1 | 0.216 | 1.45 | 1.51 |
| Hg1–Br11 | 2.967 | 1 | 0.215 | 1.45 | 1.51 |
| Hg4–Br22 | 2.967 | 1 | 0.214 | 1.45 | 1.51 |
| Cu5–Hg5 | 2.632 | 1 | 0.310 | 1.21 | 1.42 |
| Cu9–Hg6 | 2.748 | 1 | 0.245 | 1.26 | 1.48 |
| Cu2–Pd1 | 2.719 | 1 | 0.234 | 1.25 | 1.47 |
| Cu6–Pd2 | 2.786 | 1 | 0.209 | 1.31 | 1.48 |
| Cu4–Cu9 | 2.704 | 1 | 0.193 | 1.35 | 1.35 |
| Ca–Br19 | 2.846 | 1 | 0.190 | 1.25 | 1.59 |
| Ca–Br29 | 2.846 | 1 | 0.184 | 1.28 | 1.57 |
| Ca–Br33 | 2.862 | 1 | 0.179 | 1.29 | 1.57 |
| Ca–Br26 | 2.890 | 1 | 0.172 | 1.27 | 1.62 |
| Ca–Br16 | 2.900 | 1 | 0.165 | 1.28 | 1.62 |
| Ca–Br30 | 2.945 | 1 | 0.152 | 1.30 | 1.65 |
| Na4–Br32 | 2.824 | 1 | 0.098 | 1.13 | 1.69 |
| Na9–Br15 | 2.841 | 1 | 0.097 | 1.11 | 1.73 |
| Na2–Br5 | 2.853 | 1 | 0.092 | 1.14 | 1.71 |
| Na4–Br26 | 2.853 | 1 | 0.091 | 1.14 | 1.71 |
| Na8–Br23 | 2.854 | 1 | 0.095 | 1.11 | 1.74 |
| Na4–Br31 | 2.869 | 1 | 0.087 | 1.15 | 1.72 |
| Na6–Br8 | 2.875 | 1 | 0.090 | 1.12 | 1.75 |
| Na7–Br32 | 2.875 | 1 | 0.088 | 1.12 | 1.75 |
| Na1–Br5 | 2.876 | 1 | 0.086 | 1.15 | 1.73 |
| Na5–Br33 | 2.877 | 1 | 0.087 | 1.15 | 1.73 |
| Na3–Br29 | 2.878 | 1 | 0.084 | 1.15 | 1.73 |
| Na5–Br4 | 2.878 | 1 | 0.085 | 1.15 | 1.73 |
| Na4–Br21 | 2.885 | 1 | 0.086 | 1.13 | 1.76 |
| Na9–Br29 | 2.890 | 1 | 0.085 | 1.16 | 1.73 |
| Na9–Br34 | 2.891 | 1 | 0.084 | 1.13 | 1.76 |
| Na2–Br28 | 2.899 | 1 | 0.086 | 1.13 | 1.77 |
| Na8–Br20 | 2.905 | 1 | 0.081 | 1.16 | 1.74 |
| Na5–Br3 | 2.907 | 1 | 0.082 | 1.13 | 1.77 |
| Na1–Br1 | 2.918 | 1 | 0.080 | 1.14 | 1.78 |
| Na1–Br36 | 2.918 | 1 | 0.081 | 1.14 | 1.78 |
| Na6–Br7 | 2.918 | 1 | 0.082 | 1.14 | 1.78 |
| Na3–Br11 | 2.919 | 1 | 0.081 | 1.14 | 1.78 |
| Na7–Br9 | 2.919 | 1 | 0.079 | 1.14 | 1.78 |
| Na8–Br34 | 2.920 | 1 | 0.078 | 1.14 | 1.78 |
| Na6–Br25 | 2.921 | 1 | 0.078 | 1.14 | 1.78 |
| Na5–Br10 | 2.926 | 1 | 0.077 | 1.14 | 1.78 |
| Na9–Br26 | 2.926 | 1 | 0.077 | 1.14 | 1.78 |
| Na7–Br1 | 2.927 | 1 | 0.078 | 1.14 | 1.79 |
| Na8–Br33 | 2.933 | 1 | 0.077 | 1.14 | 1.79 |
| Na6–Br2 | 2.948 | 1 | 0.074 | 1.15 | 1.80 |
| Na6–Br33 | 2.951 | 1 | 0.071 | 1.18 | 1.77 |
| Na3–Br12 | 2.952 | 1 | 0.072 | 1.15 | 1.80 |
| Na8–Br25 | 2.952 | 1 | 0.073 | 1.15 | 1.80 |
| Na8–Br30 | 2.953 | 1 | 0.072 | 1.15 | 1.80 |
| Na3–Br6 | 2.955 | 1 | 0.073 | 1.15 | 1.80 |
| Na2–Br9 | 2.956 | 1 | 0.072 | 1.15 | 1.80 |
| Na7–Br35 | 2.958 | 1 | 0.072 | 1.15 | 1.80 |
| Na7–Br6 | 2.959 | 1 | 0.072 | 1.15 | 1.80 |
| Na2–Br31 | 2.961 | 1 | 0.071 | 1.15 | 1.81 |
| Na7–Br10 | 2.971 | 1 | 0.071 | 1.16 | 1.81 |
| Na1–Br2 | 2.972 | 1 | 0.070 | 1.16 | 1.81 |
| Na5–Br29 | 2.977 | 1 | 0.070 | 1.16 | 1.82 |
| Na4–Br13 | 2.978 | 1 | 0.068 | 1.16 | 1.82 |
| Na1–Br27 | 2.979 | 1 | 0.069 | 1.16 | 1.82 |
| Na2–Br6 | 2.987 | 1 | 0.068 | 1.16 | 1.82 |
| Na2–Br2 | 2.993 | 1 | 0.067 | 1.17 | 1.83 |
| Na3–Br10 | 2.996 | 1 | 0.066 | 1.17 | 1.83 |
| Na1–Br10 | 3.002 | 1 | 0.065 | 1.17 | 1.83 |
| Na6–Br6 | 3.009 | 1 | 0.064 | 1.17 | 1.84 |
| Na3–Br25 | 3.023 | 1 | 0.063 | 1.18 | 1.84 |
| Na9–Br24 | 3.032 | 1 | 0.061 | 1.18 | 1.85 |
| Na4–Br30 | 3.043 | 1 | 0.059 | 1.19 | 1.86 |
| Na9–Br25 | 3.046 | 1 | 0.060 | 1.19 | 1.86 |
| Na5–Br2 | 3.057 | 1 | 0.058 | 1.19 | 1.86 |
| Na9–Cu4 | 3.312 | 1 | 0.038 | 1.32 | 1.99 |
| Na3–Cu4 | 3.453 | 1 | 0.038 | 1.35 | 2.11 |
| Na9–Ca | 3.972 | 1 | 0.033 | 1.43 | 2.54 |
| Na5–Ca | 4.011 | 1 | 0.033 | 1.40 | 2.61 |

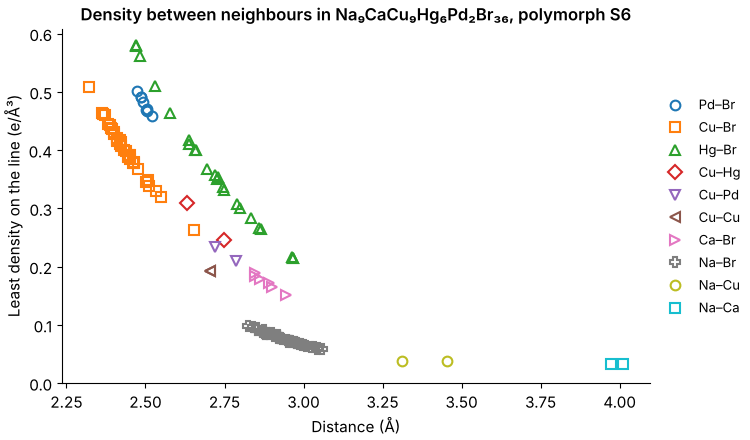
The least electron density on the straight line between each pair of neighbours, against their distance.

This is the density in e/Å³ along the densest contact of each pair of elements, against the share of the way from the first atom to the second.

| Share | Pd–Br, 2.47 Å | Cu–Br, 2.32 Å | Hg–Br, 2.47 Å | Cu–Hg, 2.63 Å | Cu–Pd, 2.72 Å | Cu–Cu, 2.70 Å | Ca–Br, 2.85 Å | Na–Br, 2.82 Å | Na–Cu, 3.45 Å | Na–Ca, 4.01 Å |
| --- | --- | --- | --- | --- | --- | --- | --- | --- | --- | --- |
| 0.15 | 16.1 | 27.7 | 32.6 | 18.6 | 17.3 | 17.7 | 5.7 | 6.4 | 3.05 | 1.57 |
| 0.20 | 9.41 | 10.9 | 13.7 | 6.28 | 5.59 | 5.75 | 3.61 | 2.11 | 0.788 | 0.34 |
| 0.25 | 4.69 | 4.08 | 6.48 | 2.25 | 1.95 | 2 | 1.8 | 0.707 | 0.22 | 0.0892 |
| 0.30 | 2.17 | 1.68 | 2.99 | 0.978 | 0.82 | 0.832 | 0.822 | 0.26 | 0.0753 | 0.0398 |
| 0.35 | 1.08 | 0.851 | 1.49 | 0.534 | 0.431 | 0.426 | 0.385 | 0.124 | 0.0418 | 0.033 |
| 0.40 | 0.651 | 0.573 | 0.871 | 0.362 | 0.281 | 0.266 | 0.223 | 0.098 | 0.0383 | 0.0347 |
| 0.45 | 0.513 | 0.509 | 0.636 | 0.311 | 0.236 | 0.207 | 0.19 | 0.121 | 0.0442 | 0.0378 |
| 0.50 | 0.514 | 0.559 | 0.581 | 0.327 | 0.247 | 0.193 | 0.227 | 0.179 | 0.0555 | 0.0405 |
| 0.55 | 0.599 | 0.691 | 0.634 | 0.416 | 0.314 | 0.213 | 0.317 | 0.278 | 0.0727 | 0.0423 |
| 0.60 | 0.763 | 0.893 | 0.772 | 0.641 | 0.481 | 0.277 | 0.467 | 0.436 | 0.102 | 0.0454 |
| 0.65 | 1.01 | 1.18 | 0.995 | 1.15 | 0.87 | 0.442 | 0.704 | 0.684 | 0.156 | 0.0579 |
| 0.70 | 1.38 | 1.62 | 1.34 | 2.33 | 1.78 | 0.849 | 1.05 | 1.05 | 0.274 | 0.112 |
| 0.75 | 2.16 | 2.72 | 2.12 | 5.13 | 3.93 | 2 | 1.57 | 1.59 | 0.612 | 0.326 |
| 0.80 | 5.39 | 7.4 | 5.38 | 11.3 | 8.47 | 5.71 | 2.96 | 3.06 | 1.79 | 1.07 |
| 0.85 | 22 | 29 | 22.1 | 26 | 14.9 | 17.5 | 11.3 | 11.7 | 6.96 | 3.11 |

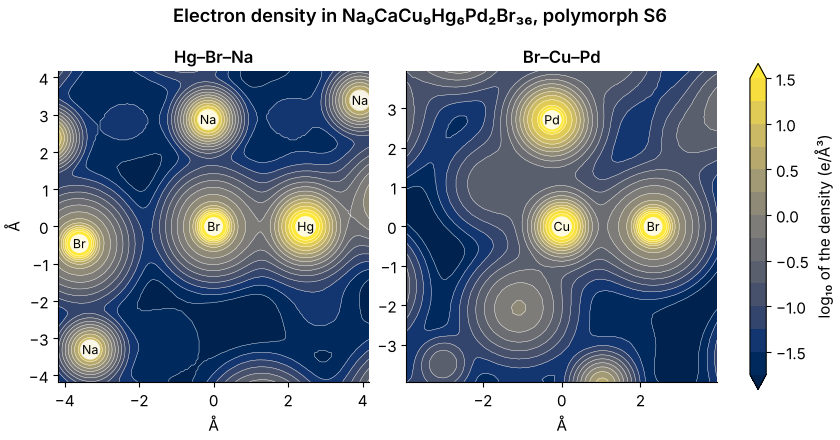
The density of all electrons in planes through Hg–Br–Na and Br–Cu–Pd, with contours a quarter of a decade apart. Atoms within 0.35 Å of a plane are labelled.

The electron localisation function, ELF, is near 1 where electrons pair, 0.5 in a uniform gas, and near 0 between closed shells. It was found from the smooth valence orbitals on a grid of 72×80×84 points, so it is only qualitative near a nucleus, and means nothing inside the cores. These are its values along the same lines.

| Share | Pd–Br | Cu–Br | Hg–Br | Cu–Hg | Cu–Pd | Cu–Cu | Ca–Br | Na–Br | Na–Cu | Na–Ca |
| --- | --- | --- | --- | --- | --- | --- | --- | --- | --- | --- |
| 0.25 | 0.50 | 0.11 | 0.54 | 0.19 | 0.20 | 0.19 | 0.85 | 0.32 | 0.16 | 0.03 |
| 0.30 | 0.34 | 0.16 | 0.44 | 0.23 | 0.20 | 0.20 | 0.67 | 0.12 | 0.02 | 0.01 |
| 0.35 | 0.20 | 0.15 | 0.33 | 0.22 | 0.16 | 0.16 | 0.30 | 0.02 | 0.01 | 0.02 |
| 0.40 | 0.15 | 0.15 | 0.25 | 0.22 | 0.15 | 0.15 | 0.10 | 0.03 | 0.02 | 0.03 |
| 0.45 | 0.21 | 0.28 | 0.26 | 0.24 | 0.15 | 0.16 | 0.10 | 0.23 | 0.04 | 0.04 |
| 0.50 | 0.42 | 0.53 | 0.40 | 0.24 | 0.17 | 0.17 | 0.38 | 0.63 | 0.07 | 0.04 |
| 0.55 | 0.66 | 0.74 | 0.60 | 0.25 | 0.21 | 0.19 | 0.72 | 0.82 | 0.10 | 0.04 |
| 0.60 | 0.80 | 0.83 | 0.74 | 0.29 | 0.27 | 0.19 | 0.85 | 0.88 | 0.12 | 0.03 |
| 0.65 | 0.84 | 0.86 | 0.79 | 0.37 | 0.37 | 0.19 | 0.89 | 0.90 | 0.14 | 0.02 |
| 0.70 | 0.84 | 0.85 | 0.79 | 0.46 | 0.50 | 0.22 | 0.90 | 0.91 | 0.15 | 0.06 |
| 0.75 | 0.80 | 0.81 | 0.74 | 0.54 | 0.62 | 0.21 | 0.88 | 0.90 | 0.19 | 0.41 |

| Pair | Mean ELF where the density is least |
| --- | --- |
| Pd–Br | 0.27 |
| Cu–Br | 0.22 |
| Hg–Br | 0.26 |
| Cu–Hg | 0.22 |
| Cu–Pd | 0.15 |
| Cu–Cu | 0.17 |
| Ca–Br | 0.09 |
| Na–Br | 0.02 |
| Na–Cu | 0.02 |
| Na–Ca | 0.02 |

Its maxima above 0.6 that lie over 0.45 Å from every nucleus mark bonding pairs, lone pairs, or the closed outer shell of an anion or a cation. One this close to a heavy atom can lie inside its core. In a void with almost no density the function is unreliable. Those over 0.5 Å beyond the nearest atom's covalent radius aren't listed. This is the highest beside each site.

| Nearest site | ELF | Fractional position | Distance (Å) | Next nearest | Its distance (Å) |
| --- | --- | --- | --- | --- | --- |
| Br21 | 0.92 | 0.264 0.312 0.607 | 0.83 | Cu3 | 2.79 |
| Br7 | 0.92 | 0.389 0.088 0.512 | 0.79 | Pd1 | 2.77 |
| Br36 | 0.92 | 0.556 0.962 0.845 | 0.80 | Cu2 | 2.70 |
| Br13 | 0.92 | 0.333 0.625 0.726 | 0.87 | Na4 | 2.11 |
| Br3 | 0.92 | 0.431 0.825 0.548 | 0.79 | Pd1 | 2.73 |
| Br18 | 0.92 | 0.194 0.188 0.405 | 0.82 | Cu9 | 2.95 |
| Br8 | 0.92 | 0.042 0.400 0.560 | 0.82 | Hg3 | 2.81 |
| Br15 | 0.91 | 0.833 0.512 0.131 | 0.80 | Hg4 | 2.77 |
| Br14 | 0.91 | 0.208 0.862 0.405 | 0.79 | Cu5 | 2.86 |
| Br23 | 0.91 | 0.806 0.062 0.119 | 0.83 | Hg3 | 2.83 |
| Br12 | 0.91 | 0.986 0.600 0.560 | 0.90 | Cu1 | 2.75 |
| Br4 | 0.91 | 0.972 0.912 0.536 | 0.85 | Cu3 | 2.71 |
| Br28 | 0.91 | 0.611 0.438 0.929 | 0.85 | Cu2 | 2.77 |
| Br19 | 0.91 | 0.806 0.825 0.107 | 0.79 | Hg2 | 2.88 |
| Br34 | 0.91 | 0.486 0.112 0.048 | 0.87 | Na8 | 2.13 |
| Br17 | 0.91 | 0.292 0.988 0.631 | 0.78 | Cu3 | 2.37 |
| Br9 | 0.91 | 0.958 0.588 0.012 | 0.84 | Na2 | 2.27 |
| Br24 | 0.91 | 0.333 0.325 0.143 | 0.80 | Na9 | 2.47 |
| Br27 | 0.91 | 0.056 0.112 0.810 | 0.78 | Na1 | 2.34 |
| Br1 | 0.91 | 0.972 0.912 0.000 | 0.82 | Na7 | 2.23 |
| Br32 | 0.91 | 0.708 0.700 0.845 | 0.89 | Na7 | 1.99 |
| Br16 | 0.91 | 0.347 0.712 0.286 | 0.78 | Cu5 | 2.60 |
| Br11 | 0.91 | 0.542 0.500 0.524 | 0.91 | Na3 | 2.05 |
| Br20 | 0.91 | 0.375 0.038 0.274 | 0.83 | Cu9 | 2.75 |
| Br10 | 0.91 | 0.778 0.850 0.643 | 0.83 | Na5 | 2.12 |
| Br35 | 0.91 | 0.069 0.788 0.821 | 0.81 | Na7 | 2.22 |
| Br5 | 0.91 | 0.972 0.375 0.000 | 0.82 | Na2 | 2.15 |
| Br2 | 0.91 | 0.764 0.175 0.643 | 0.84 | Na6 | 2.12 |
| Br30 | 0.91 | 0.444 0.775 0.952 | 0.85 | Na4 | 2.42 |
| Br31 | 0.90 | 0.167 0.500 0.798 | 0.84 | Na4 | 2.25 |
| Br22 | 0.90 | 0.083 0.400 0.345 | 0.81 | Hg3 | 2.28 |
| Br26 | 0.90 | 0.458 0.438 0.024 | 0.86 | Na9 | 2.34 |
| Br6 | 0.90 | 0.778 0.412 0.643 | 0.84 | Na6 | 2.19 |
| Br25 | 0.90 | 0.639 0.262 0.298 | 0.84 | Na8 | 2.16 |
| Br29 | 0.89 | 0.736 0.675 0.345 | 0.85 | Na9 | 2.93 |
| Br33 | 0.89 | 0.736 0.012 0.345 | 0.85 | Hg3 | 2.84 |
| Ca | 0.87 | 0.556 0.688 0.167 | 0.60 | Br26 | 2.37 |
| Pd2 | 0.72 | 0.597 0.750 0.714 | 0.54 | Br32 | 2.10 |
| Pd1 | 0.71 | 0.500 0.075 0.667 | 0.54 | Br7 | 2.11 |
| Hg2 | 0.61 | 0.014 0.962 0.333 | 0.51 | Br18 | 2.20 |
| Hg4 | 0.60 | 0.917 0.575 0.321 | 0.48 | Br15 | 2.06 |
| Hg5 | 0.60 | 0.194 0.675 0.964 | 0.51 | Br31 | 2.24 |
| Hg6 | 0.60 | 0.208 0.088 0.964 | 0.49 | Br27 | 2.32 |
| Hg1 | 0.60 | 0.514 0.325 0.655 | 0.49 | Br7 | 2.35 |
| Hg3 | 0.60 | 0.889 0.212 0.310 | 0.45 | Br23 | 2.06 |

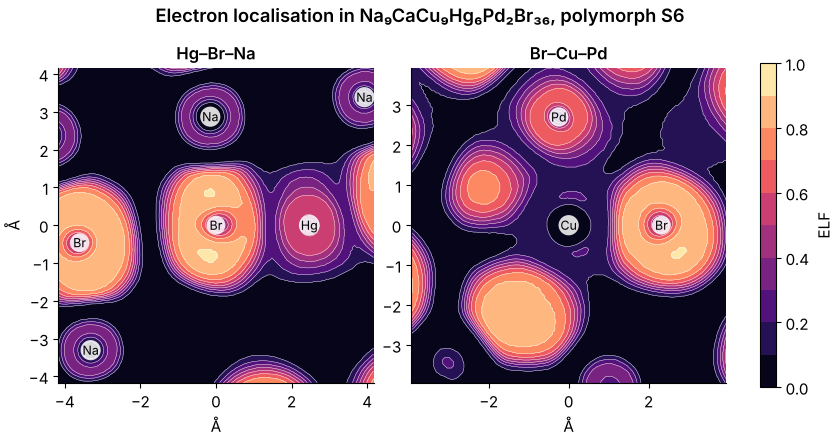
The electron localisation function of the valence electrons in planes through Hg–Br–Na and Br–Cu–Pd. Atoms within 0.35 Å of a plane are labelled, and values inside their cores mean nothing. Any specks or ragged edges where the density is low are numerical noise.

VASP averages an electron's electrostatic energy in the smooth density over a small sphere round each nucleus. Between atoms of one element, a lower energy tends to bind the core electrons more tightly. It isn't a core level, which also feels exchange and correlation, and the true shape of the atom's own shells inside its sphere. So calculated core levels can split by more or less. These are VASP's values in eV, with the atoms in order of atomic number.

```
 average (electrostatic) potential at core
       1 -52.3488       2 -52.2837       3 -52.3934       4 -52.1672       5 -52.2425
       6 -52.2004       7 -52.3771       8 -52.2014       9 -52.1705      10-102.4312
      11 -62.1331      12 -62.0043      13 -61.9578      14 -61.8660      15 -62.4202
      16 -61.7873      17 -61.5801      18 -61.4647      19 -62.3758      20 -68.9749
      21 -69.0381      22 -68.9842      23 -68.7916      24 -68.6405      25 -68.8848
      26 -68.9602      27 -68.6508      28 -69.0501      29 -69.0940      30 -68.9617
      31 -69.1528      32 -69.3974      33 -68.8347      34 -68.5863      35 -68.9866
      36 -69.6008      37 -68.7676      38 -68.6500      39 -68.9742      40 -68.8352
      41 -68.9737      42 -68.6464      43 -69.3074      44 -68.7415      45 -68.5234
      46 -69.0627      47 -68.7812      48 -68.2914      49 -69.0754      50 -68.8581
      51 -68.7595      52 -68.3401      53 -69.1368      54 -69.0738      55 -69.1081
      56-101.1276      57-101.0928      58 -99.2224      59 -99.2242      60 -99.4240
      61 -99.4047      62 -99.5377      63 -99.4581
```

| Site | Energy at the core (eV) | Below the element's mean (eV) | Madelung potential of the Bader charges (V) | Of the nominal charges (V) |
| --- | --- | --- | --- | --- |
| Na1 | -52.349 | +0.08 | -6.50 | -9.04 |
| Na2 | -52.284 | +0.02 | -6.21 | -8.62 |
| Na3 | -52.393 | +0.13 | -6.18 | -7.70 |
| Na4 | -52.167 | -0.10 | -6.87 | -9.77 |
| Na5 | -52.242 | -0.02 | -6.46 | -8.33 |
| Na6 | -52.200 | -0.06 | -6.37 | -8.34 |
| Na7 | -52.377 | +0.11 | -6.42 | -8.95 |
| Na8 | -52.201 | -0.06 | -6.08 | -7.79 |
| Na9 | -52.170 | -0.09 | -5.98 | -7.83 |
| Ca | -102.431 | 0.00 | -9.85 | -13.46 |
| Cu1 | -62.133 | +0.18 | -6.31 | -11.41 |
| Cu2 | -62.004 | +0.05 | -4.98 | -8.59 |
| Cu3 | -61.958 | 0.00 | -6.33 | -11.69 |
| Cu4 | -61.866 | -0.09 | -3.91 | -7.47 |
| Cu5 | -62.420 | +0.47 | -5.03 | -7.32 |
| Cu6 | -61.787 | -0.17 | -5.70 | -8.71 |
| Cu7 | -61.580 | -0.37 | -5.80 | -9.99 |
| Cu8 | -61.465 | -0.49 | -5.04 | -9.57 |
| Cu9 | -62.376 | +0.42 | -4.44 | -6.57 |
| Hg1 | -99.222 | -0.16 | -5.58 | -13.67 |
| Hg2 | -99.224 | -0.15 | -5.74 | -13.91 |
| Hg3 | -99.424 | +0.05 | -5.48 | -14.43 |
| Hg4 | -99.405 | +0.03 | -5.53 | -14.27 |
| Hg5 | -99.538 | +0.16 | -3.74 | -11.77 |
| Hg6 | -99.458 | +0.08 | -4.34 | -12.36 |
| Pd1 | -101.128 | +0.02 | -3.88 | -13.50 |
| Pd2 | -101.093 | -0.02 | -4.50 | -14.52 |
| Br1 | -68.975 | +0.07 | +4.67 | +8.68 |
| Br2 | -69.038 | +0.14 | +5.75 | +9.56 |
| Br3 | -68.984 | +0.08 | +3.58 | +10.17 |
| Br4 | -68.792 | -0.11 | +3.97 | +7.96 |
| Br5 | -68.641 | -0.26 | +5.67 | +7.93 |
| Br6 | -68.885 | -0.02 | +6.30 | +8.87 |
| Br7 | -68.960 | +0.06 | +3.13 | +9.77 |
| Br8 | -68.651 | -0.25 | +2.53 | +6.20 |
| Br9 | -69.050 | +0.15 | +4.75 | +8.76 |
| Br10 | -69.094 | +0.19 | +5.71 | +9.48 |
| Br11 | -68.962 | +0.06 | +5.07 | +10.53 |
| Br12 | -69.153 | +0.25 | +3.58 | +7.79 |
| Br13 | -69.397 | +0.49 | +3.38 | +8.60 |
| Br14 | -68.835 | -0.07 | +3.02 | +8.89 |
| Br15 | -68.586 | -0.32 | +3.14 | +7.17 |
| Br16 | -68.987 | +0.08 | +5.98 | +10.29 |
| Br17 | -69.601 | +0.70 | +3.40 | +9.83 |
| Br18 | -68.768 | -0.14 | +3.16 | +9.20 |
| Br19 | -68.650 | -0.25 | +4.10 | +7.79 |
| Br20 | -68.974 | +0.07 | +5.66 | +10.97 |
| Br21 | -68.835 | -0.07 | +3.46 | +7.28 |
| Br22 | -68.974 | +0.07 | +3.89 | +9.32 |
| Br23 | -68.646 | -0.26 | +2.88 | +6.83 |
| Br24 | -69.307 | +0.40 | +5.55 | +10.91 |
| Br25 | -68.742 | -0.16 | +7.30 | +10.07 |
| Br26 | -68.523 | -0.38 | +7.05 | +8.71 |
| Br27 | -69.063 | +0.16 | +4.67 | +8.27 |
| Br28 | -68.781 | -0.12 | +4.41 | +8.17 |
| Br29 | -68.291 | -0.61 | +8.12 | +9.98 |
| Br30 | -69.075 | +0.17 | +5.85 | +9.41 |
| Br31 | -68.858 | -0.04 | +4.86 | +7.58 |
| Br32 | -68.760 | -0.14 | +4.00 | +8.09 |
| Br33 | -68.340 | -0.56 | +7.95 | +9.87 |
| Br34 | -69.137 | +0.23 | +5.17 | +9.49 |
| Br35 | -69.074 | +0.17 | +4.66 | +9.19 |
| Br36 | -69.108 | +0.21 | +3.58 | +9.30 |

The Madelung potentials are Ewald sums over point charges at the other nuclei. A higher one binds electrons more tightly, but it leaves out the atom's own charge and the shapes of its neighbours, so it need not follow small shifts. Their energy, E = ½ Σ qV, is -1.68 eV per atom with the Bader charges and -5.73 with the nominal ones.

## Thermal expansion and heat capacity of polymorph S6

The phonons here are calculated in the learned interatomic potential that was used for the structure search.

A harmonic crystal doesn't expand. A real one does because its frequencies change with strain, so that straining it can lower the phonons' free energy at the cost of some elastic energy. Two routes are taken. The first expands to first order about the static structure, which gives every direction. The second finds the least of the free energy over several volumes, which also gives the bulk modulus against temperature, but it keeps the static shape of the cell at each volume. Neither includes the change of frequency that the phonons' own amplitudes bring.

### Polymorph S6

The structure (P1, 63 atoms) was taken from DFT and relaxed again in the learned potential, since phonons need a structure at rest in the forces that are used. Its volume went from 27.000 to 27.353 Å³ per atom, a change of 1.3%, and the furthest that an atom moved within the cell was 0.817 Å. The conventional cell is then a = 11.841, b = 12.467 and c = 14.228 Å, with α = 105.8°, β = 105.5° and γ = 111.0°.

The force constants come from moving each of the 63 atoms of the primitive cell by ±0.02 Å along three axes, in a supercell of 252 atoms whose shortest repeat is 20.0 Å. On a mesh of 8×6×6 wave vectors, which avoids Γ, the frequencies reach 7.66 THz and average 3.24 THz. The lowest is 0.05 THz, so none is imaginary.

The mesh's modes are spread as follows, per atom of the crystal. Each mode is divided among the elements by their shares of its kinetic energy.

| Frequency (THz) | All | Na | Ca | Cu | Br | Pd | Hg |
| --- | --- | --- | --- | --- | --- | --- | --- |
| 0.00 to 0.26 | 0.0032 | 0.0001 | 0.0000 | 0.0004 | 0.0017 | 0.0001 | 0.0008 |
| 0.26 to 0.51 | 0.0420 | 0.0008 | 0.0002 | 0.0070 | 0.0162 | 0.0009 | 0.0169 |
| 0.51 to 0.77 | 0.1355 | 0.0020 | 0.0004 | 0.0257 | 0.0453 | 0.0025 | 0.0594 |
| 0.77 to 1.02 | 0.2111 | 0.0046 | 0.0007 | 0.0375 | 0.1004 | 0.0043 | 0.0636 |
| 1.02 to 1.28 | 0.2135 | 0.0069 | 0.0009 | 0.0428 | 0.1197 | 0.0052 | 0.0381 |
| 1.28 to 1.53 | 0.1833 | 0.0076 | 0.0014 | 0.0402 | 0.1122 | 0.0043 | 0.0176 |
| 1.53 to 1.79 | 0.1491 | 0.0079 | 0.0009 | 0.0307 | 0.0976 | 0.0028 | 0.0092 |
| 1.79 to 2.04 | 0.1512 | 0.0092 | 0.0010 | 0.0246 | 0.1060 | 0.0023 | 0.0081 |
| 2.04 to 2.30 | 0.1427 | 0.0082 | 0.0010 | 0.0173 | 0.1083 | 0.0022 | 0.0059 |
| 2.30 to 2.55 | 0.1113 | 0.0057 | 0.0010 | 0.0164 | 0.0831 | 0.0014 | 0.0037 |
| 2.55 to 2.81 | 0.0886 | 0.0049 | 0.0008 | 0.0081 | 0.0706 | 0.0017 | 0.0025 |
| 2.81 to 3.06 | 0.0763 | 0.0046 | 0.0002 | 0.0071 | 0.0566 | 0.0049 | 0.0029 |
| 3.06 to 3.32 | 0.1114 | 0.0090 | 0.0002 | 0.0105 | 0.0734 | 0.0154 | 0.0030 |
| 3.32 to 3.57 | 0.1079 | 0.0147 | 0.0004 | 0.0129 | 0.0736 | 0.0034 | 0.0029 |
| 3.57 to 3.83 | 0.0886 | 0.0273 | 0.0004 | 0.0073 | 0.0484 | 0.0012 | 0.0041 |
| 3.83 to 4.08 | 0.0894 | 0.0291 | 0.0002 | 0.0062 | 0.0496 | 0.0006 | 0.0036 |
| 4.08 to 4.34 | 0.1056 | 0.0315 | 0.0006 | 0.0102 | 0.0600 | 0.0004 | 0.0028 |
| 4.34 to 4.59 | 0.1274 | 0.0385 | 0.0004 | 0.0169 | 0.0682 | 0.0004 | 0.0031 |
| 4.59 to 4.85 | 0.0812 | 0.0353 | 0.0005 | 0.0062 | 0.0379 | 0.0003 | 0.0011 |
| 4.85 to 5.11 | 0.1299 | 0.0441 | 0.0006 | 0.0089 | 0.0750 | 0.0002 | 0.0010 |
| 5.11 to 5.36 | 0.1225 | 0.0445 | 0.0004 | 0.0141 | 0.0617 | 0.0001 | 0.0015 |
| 5.36 to 5.62 | 0.1160 | 0.0373 | 0.0003 | 0.0193 | 0.0563 | 0.0002 | 0.0027 |
| 5.62 to 5.87 | 0.1292 | 0.0262 | 0.0010 | 0.0213 | 0.0723 | 0.0005 | 0.0079 |
| 5.87 to 6.13 | 0.0689 | 0.0143 | 0.0009 | 0.0152 | 0.0345 | 0.0002 | 0.0038 |
| 6.13 to 6.38 | 0.0712 | 0.0106 | 0.0116 | 0.0200 | 0.0280 | 0.0001 | 0.0009 |
| 6.38 to 6.64 | 0.0257 | 0.0018 | 0.0165 | 0.0010 | 0.0059 | 0.0000 | 0.0004 |
| 6.64 to 6.89 | 0.0219 | 0.0012 | 0.0052 | 0.0003 | 0.0097 | 0.0000 | 0.0054 |
| 7.15 to 7.40 | 0.0317 | 0.0002 | 0.0000 | 0.0001 | 0.0157 | 0.0099 | 0.0059 |
| 7.40 to 7.66 | 0.0635 | 0.0005 | 0.0001 | 0.0004 | 0.0263 | 0.0296 | 0.0067 |

#### Heat capacity and entropy

With x = hν/kT, a mode adds k·x²eˣ/(eˣ − 1)² to the heat capacity, k[x/(eˣ − 1) − ln(1 − e⁻ˣ)] to the entropy, and hν/2 + kT ln(1 − e⁻ˣ) to the free energy. These are averaged over the mesh, and given per atom. The mean square frequency is 14.25 THz², which corresponds to a Debye temperature of (h/k)·√(5⟨ν²⟩/3) = 234 K.

| T (K) | Free energy (meV) | Energy (meV) | Entropy (k) | Cv (k) | Cv (J/(g K)) |
| --- | --- | --- | --- | --- | --- |
| 0 | 20.13 | 20.13 | 0.0000 | 0.0000 | 0.0000 |
| 30 | 19.51 | 21.23 | 0.6655 | 0.9887 | 0.1013 |
| 40 | 18.79 | 22.22 | 0.9940 | 1.3027 | 0.1335 |
| 50 | 17.80 | 23.46 | 1.3147 | 1.5745 | 0.1613 |
| 75 | 14.15 | 27.44 | 2.0563 | 2.0776 | 0.2129 |
| 100 | 9.01 | 32.27 | 2.6993 | 2.3817 | 0.2441 |
| 125 | 2.58 | 37.61 | 3.2522 | 2.5657 | 0.2629 |
| 150 | −4.95 | 43.28 | 3.7310 | 2.6814 | 0.2748 |
| 200 | −22.80 | 55.14 | 4.5223 | 2.8101 | 0.2880 |
| 250 | −43.70 | 67.40 | 5.1571 | 2.8750 | 0.2946 |
| 300 | −67.09 | 79.88 | 5.6848 | 2.9117 | 0.2984 |
| 350 | −92.58 | 92.47 | 6.1355 | 2.9344 | 0.3007 |
| 400 | −119.88 | 105.15 | 6.5283 | 2.9494 | 0.3022 |
| 450 | −148.77 | 117.88 | 6.8764 | 2.9598 | 0.3033 |
| 500 | −179.08 | 130.65 | 7.1886 | 2.9673 | 0.3041 |
| 600 | −243.43 | 156.27 | 7.7306 | 2.9771 | 0.3051 |
| 700 | −312.08 | 181.95 | 8.1900 | 2.9830 | 0.3057 |
| 800 | −384.41 | 207.68 | 8.5886 | 2.9869 | 0.3061 |
| 900 | −459.97 | 233.43 | 8.9405 | 2.9896 | 0.3063 |
| 1000 | −538.39 | 259.20 | 9.2556 | 2.9915 | 0.3065 |

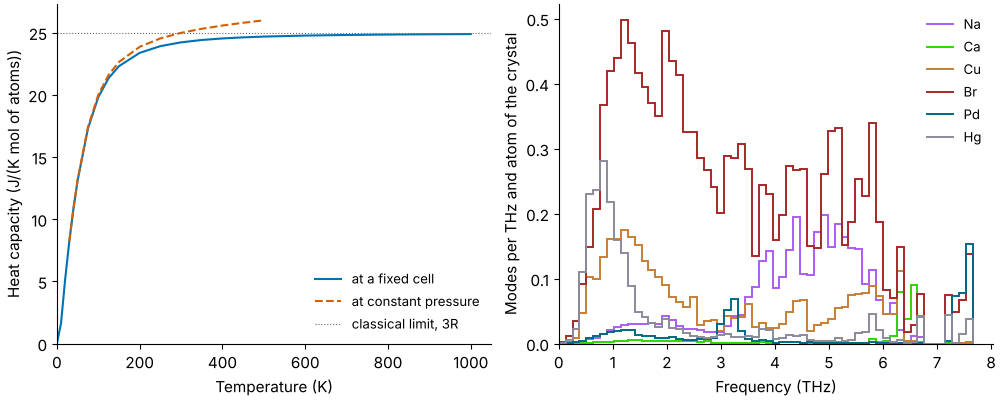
The lattice's heat capacity in S6 (left), and the density of the phonons from which it comes, divided among the elements by their shares of each mode's kinetic energy (right). The curve at constant pressure ends before the strain from warming passes 1.7% in the mean or 3% in one direction.

#### Stiffness

The cell was strained by ±0.6% in each of the six Voigt directions, with shears as engineering strains, and its atoms were relaxed each time. x, y and z are the Cartesian axes in which the conventional cell's unit vectors are a = (1.000, −0.003, −0.003), b = (−0.357, 0.934, 0.002), c = (−0.267, −0.394, 0.880). Stresses are in GPa, and positive in tension.

| Strain | xx | yy | zz | yz | xz | xy | Energy (meV/atom) | Largest shift (Å) |
| --- | --- | --- | --- | --- | --- | --- | --- | --- |
| +xx | 0.180 | 0.085 | 0.082 | −0.003 | 0.004 | 0.011 | 0.093 | 0.062 |
| −xx | −0.189 | −0.089 | −0.087 | 0.003 | −0.003 | −0.011 | 0.096 | 0.057 |
| +yy | 0.085 | 0.155 | 0.060 | −0.001 | −0.001 | 0.001 | 0.082 | 0.023 |
| −yy | −0.089 | −0.161 | −0.063 | 0.001 | 0.001 | 0.000 | 0.084 | 0.023 |
| +zz | 0.082 | 0.060 | 0.145 | −0.001 | 0.008 | 0.004 | 0.077 | 0.027 |
| −zz | −0.087 | −0.063 | −0.156 | 0.002 | −0.008 | −0.004 | 0.081 | 0.025 |
| +yz | −0.003 | −0.001 | −0.001 | 0.042 | 0.005 | 0.003 | 0.023 | 0.015 |
| −yz | 0.002 | 0.000 | 0.001 | −0.042 | −0.005 | −0.003 | 0.023 | 0.016 |
| +xz | 0.002 | −0.002 | 0.008 | 0.006 | 0.052 | −0.004 | 0.028 | 0.017 |
| −xz | −0.005 | 0.001 | −0.008 | −0.005 | −0.051 | 0.005 | 0.026 | 0.027 |
| +xy | 0.011 | 0.000 | 0.004 | 0.003 | −0.004 | 0.042 | 0.023 | 0.016 |
| −xy | −0.012 | −0.001 | −0.004 | −0.003 | 0.005 | −0.041 | 0.023 | 0.021 |

Each column of the stiffness is the difference between two such stresses over 0.012. So C₁₁ = (0.180 − (−0.189))/0.012 = 30.7 GPa. Making the matrix symmetric and giving it the relaxed structure's symmetry changes no entry by more than 0.1 GPa.

| C (GPa) | xx | yy | zz | yz | xz | xy |
| --- | --- | --- | --- | --- | --- | --- |
| xx | 30.7 | 14.5 | 14.1 | −0.5 | 0.6 | 1.9 |
| yy | 14.5 | 26.3 | 10.2 | −0.1 | −0.2 | 0.1 |
| zz | 14.1 | 10.2 | 25.1 | −0.2 | 1.3 | 0.7 |
| yz | −0.5 | −0.1 | −0.2 | 7.0 | 0.9 | 0.5 |
| xz | 0.6 | −0.2 | 1.3 | 0.9 | 8.5 | −0.7 |
| xy | 1.9 | 0.1 | 0.7 | 0.5 | −0.7 | 7.0 |

Its least eigenvalue is 5.8 GPa, so it resists every strain. Its inverse is the compliance S, and one over the sum of S's upper left nine entries is the static bulk modulus under even pressure, 17.1 GPa.

#### Grüneisen parameters

The force constants were calculated again in each of the twelve strained cells. A mode with eigenvector e and angular frequency ω then has γᵢ = −⟨e|∂D/∂εᵢ|e⟩/(2ω²) = −∂ln ω/∂εᵢ, where D is the dynamical matrix, and its volume parameter is the mean of γ along x, y and z. The optical modes at Γ are these. Modes within 0.005 THz share their mean. No separate long-range electric term is added to the phonons, so the splitting of longitudinal from transverse optical modes is missing at Γ and rough near it.

| Mode | THz | Mostly | γ xx | γ yy | γ zz | γ volume |
| --- | --- | --- | --- | --- | --- | --- |
| 4 | 0.47 | Hg 63% | 2.02 | 0.53 | −1.55 | 0.34 |
| 5 | 0.50 | Cu 52% | 9.07 | 2.69 | 4.12 | 5.29 |
| 6 | 0.54 | Hg 76% | 2.25 | 1.27 | 0.61 | 1.38 |
| 7 | 0.61 | Hg 53% | −0.87 | 0.79 | 1.17 | 0.36 |
| 8 | 0.66 | Hg 55% | 2.41 | 1.43 | 0.85 | 1.56 |
| 9 | 0.69 | Hg 46% | 0.43 | 0.21 | 0.34 | 0.33 |
| 10 | 0.74 | Br 50% | −0.09 | 0.70 | 0.74 | 0.45 |
| 11 | 0.76 | Hg 44% | 1.24 | 0.00 | 1.01 | 0.75 |
| 12 | 0.77 | Hg 38% | −0.32 | 0.41 | 1.75 | 0.62 |
| 13 | 0.80 | Br 61% | 1.38 | 0.77 | 0.30 | 0.82 |
| 14 | 0.82 | Br 39% | 0.30 | 0.34 | 0.68 | 0.44 |
| 15 | 0.83 | Br 48% | 1.23 | 1.17 | 0.90 | 1.10 |
| 16 | 0.86 | Br 44% | −0.19 | 0.91 | −0.33 | 0.13 |
| 17 | 0.87 | Hg 42% | 1.48 | 1.32 | 1.69 | 1.50 |
| 18 | 0.89 | Br 44% | 0.93 | 1.89 | 1.24 | 1.35 |
| 19 | 0.90 | Br 45% | −0.18 | 0.76 | 0.25 | 0.28 |
| 20 | 0.91 | Br 39% | 0.84 | 1.28 | 0.07 | 0.73 |
| 21 | 0.95 | Br 50% | 0.62 | 0.54 | 0.00 | 0.38 |
| 22 | 0.96 | Br 56% | 0.91 | 0.65 | 0.96 | 0.84 |
| 23 | 0.97 | Br 58% | 0.10 | 0.43 | 1.42 | 0.65 |
| 24 | 0.98 | Br 52% | 0.40 | 0.84 | 0.71 | 0.65 |
| 25 | 1.02 | Br 56% | −0.04 | 0.67 | 0.15 | 0.26 |
| 26 | 1.03 | Br 44% | 0.58 | 0.94 | 0.87 | 0.80 |
| 27 | 1.05 | Br 55% | 0.91 | −0.03 | 0.53 | 0.47 |
| 28 | 1.08 | Br 44% | 0.32 | 1.40 | 0.72 | 0.81 |
| 29 | 1.13 | Br 49% | 0.42 | −0.33 | 0.11 | 0.07 |
| 30 | 1.13 | Br 54% | 0.84 | 0.59 | 0.50 | 0.64 |
| 31 | 1.14 | Br 58% | 0.84 | 0.59 | 0.50 | 0.64 |
| 32 | 1.15 | Br 52% | 1.34 | 1.22 | 0.73 | 1.10 |
| 33 | 1.17 | Br 55% | 1.59 | 1.31 | 1.57 | 1.49 |
| 34 | 1.21 | Br 58% | 0.64 | 0.88 | 0.68 | 0.73 |
| 35 | 1.21 | Br 56% | 0.64 | 0.88 | 0.68 | 0.73 |
| 36 | 1.24 | Br 66% | 1.04 | 1.29 | 1.00 | 1.11 |
| 37 | 1.24 | Br 56% | 1.04 | 1.29 | 1.00 | 1.11 |
| 38 | 1.27 | Br 57% | −0.22 | 1.03 | 1.22 | 0.68 |
| 39 | 1.29 | Br 65% | 1.02 | 1.04 | 1.77 | 1.27 |
| 40 | 1.32 | Br 59% | 0.59 | 0.29 | 0.92 | 0.60 |
| 41 | 1.33 | Br 65% | 1.28 | 1.33 | 1.31 | 1.31 |
| 42 | 1.34 | Br 61% | 0.82 | 1.11 | 0.92 | 0.95 |
| 43 | 1.36 | Br 66% | 1.03 | 1.19 | 0.87 | 1.03 |
| 44 | 1.38 | Br 64% | 0.76 | 0.27 | 1.00 | 0.68 |
| 45 | 1.41 | Br 67% | 1.24 | 1.00 | 1.56 | 1.27 |
| 46 | 1.43 | Br 59% | 0.70 | 0.88 | 0.85 | 0.81 |
| 47 | 1.45 | Br 58% | 1.62 | 1.47 | 1.56 | 1.55 |
| 48 | 1.46 | Br 61% | 1.03 | 1.14 | 1.70 | 1.29 |
| 49 | 1.49 | Br 61% | 1.46 | 1.03 | 1.00 | 1.16 |
| 50 | 1.51 | Br 67% | 1.10 | 1.50 | 0.52 | 1.04 |
| 51 | 1.53 | Br 67% | 1.06 | 1.30 | 1.01 | 1.13 |
| 52 | 1.58 | Br 58% | 0.85 | 1.00 | 0.49 | 0.78 |
| 53 | 1.60 | Br 66% | 0.80 | 0.67 | 0.17 | 0.55 |
| 54 | 1.62 | Br 69% | 1.39 | 1.13 | 1.16 | 1.23 |
| 55 | 1.66 | Br 67% | 1.67 | 1.22 | 1.00 | 1.30 |
| 56 | 1.68 | Br 68% | 1.19 | 1.10 | 2.19 | 1.49 |
| 57 | 1.70 | Br 64% | 1.10 | 1.02 | 1.22 | 1.11 |
| 58 | 1.72 | Br 67% | 1.37 | 1.26 | 0.78 | 1.14 |
| 59 | 1.76 | Br 63% | 1.54 | 1.33 | 1.49 | 1.45 |
| 60 | 1.80 | Br 67% | 0.74 | 1.14 | 1.70 | 1.19 |
| 61 | 1.81 | Br 56% | 0.74 | 1.14 | 1.70 | 1.19 |
| 62 | 1.87 | Br 66% | 1.09 | 1.03 | 0.98 | 1.03 |
| 63 | 1.90 | Br 70% | 0.73 | 1.49 | 0.82 | 1.02 |
| 64 | 1.94 | Br 72% | 1.72 | 1.33 | 1.33 | 1.46 |
| 65 | 1.95 | Br 77% | 2.09 | 1.88 | 1.73 | 1.90 |
| 66 | 1.96 | Br 73% | 1.28 | 1.48 | 1.48 | 1.41 |
| 67 | 1.99 | Br 66% | 1.16 | 0.85 | 0.80 | 0.93 |
| 68 | 2.03 | Br 77% | 1.37 | 1.60 | 1.36 | 1.44 |
| 69 | 2.06 | Br 77% | 0.99 | 1.36 | 1.64 | 1.33 |
| 70 | 2.08 | Br 74% | 1.24 | 1.25 | 0.97 | 1.15 |
| 71 | 2.09 | Br 75% | 1.68 | 1.33 | 1.54 | 1.51 |
| 72 | 2.13 | Br 80% | 1.60 | 1.71 | 1.68 | 1.66 |
| 73 | 2.13 | Br 72% | 1.60 | 1.71 | 1.68 | 1.66 |
| 74 | 2.18 | Br 73% | 1.43 | 1.73 | 1.06 | 1.41 |
| 75 | 2.20 | Br 74% | 0.94 | 1.69 | 1.93 | 1.52 |
| 76 | 2.23 | Br 76% | 1.13 | 1.83 | 1.36 | 1.44 |
| 77 | 2.26 | Br 79% | 1.88 | 2.16 | 2.22 | 2.08 |
| 78 | 2.31 | Br 73% | 1.48 | 1.30 | 0.96 | 1.25 |
| 79 | 2.35 | Br 77% | 1.54 | 1.60 | 1.24 | 1.46 |
| 80 | 2.37 | Br 75% | 1.64 | 1.65 | 1.40 | 1.57 |
| 81 | 2.43 | Br 74% | 1.75 | 2.01 | 1.60 | 1.79 |
| 82 | 2.46 | Br 73% | 0.82 | 1.46 | 1.62 | 1.30 |
| 83 | 2.49 | Br 80% | 1.31 | 2.20 | 1.91 | 1.81 |
| 84 | 2.54 | Br 81% | 0.88 | 1.27 | 1.59 | 1.25 |
| 85 | 2.56 | Br 74% | 0.99 | 1.26 | 1.44 | 1.23 |
| 86 | 2.57 | Br 77% | 1.12 | 1.34 | 1.42 | 1.29 |
| 87 | 2.64 | Br 82% | 1.37 | 1.44 | 1.33 | 1.38 |
| 88 | 2.67 | Br 77% | 1.06 | 1.34 | 1.19 | 1.19 |
| 89 | 2.73 | Br 76% | 1.51 | 1.20 | 0.93 | 1.21 |
| 90 | 2.77 | Br 82% | 1.38 | 1.09 | 0.94 | 1.14 |
| 91 | 2.82 | Br 79% | 1.60 | 1.21 | 1.08 | 1.30 |
| 92 | 2.88 | Br 71% | 2.02 | 1.67 | 2.52 | 2.07 |
| 93 | 2.94 | Br 78% | 1.60 | 1.43 | 1.63 | 1.55 |
| 94 | 2.97 | Br 68% | 1.24 | 0.99 | 1.43 | 1.22 |
| 95 | 3.00 | Br 81% | 1.03 | 1.42 | 1.78 | 1.41 |
| 96 | 3.09 | Br 70% | 0.96 | 0.79 | 0.55 | 0.77 |
| 97 | 3.15 | Br 63% | 1.09 | 0.73 | 0.54 | 0.79 |
| 98 | 3.16 | Br 51% | 0.69 | 0.74 | 0.67 | 0.70 |
| 99 | 3.19 | Br 74% | 1.01 | 0.78 | 0.59 | 0.79 |
| 100 | 3.20 | Br 76% | 1.26 | 1.04 | 0.75 | 1.02 |
| 101 | 3.23 | Br 66% | 1.52 | 0.88 | 0.72 | 1.04 |
| 102 | 3.29 | Br 54% | 0.42 | 0.58 | 0.57 | 0.52 |
| 103 | 3.35 | Br 74% | 1.02 | 1.28 | 0.93 | 1.08 |
| 104 | 3.36 | Br 77% | 1.15 | 1.07 | 1.12 | 1.11 |
| 105 | 3.39 | Br 74% | 1.30 | 0.96 | 1.05 | 1.10 |
| 106 | 3.44 | Br 55% | 0.99 | 1.54 | 1.54 | 1.36 |
| 107 | 3.48 | Br 72% | 1.54 | 1.36 | 0.89 | 1.26 |
| 108 | 3.51 | Br 57% | 1.38 | 1.20 | 1.56 | 1.38 |
| 109 | 3.55 | Br 66% | 1.33 | 1.74 | 1.08 | 1.38 |
| 110 | 3.59 | Br 67% | 1.21 | 1.29 | 0.99 | 1.16 |
| 111 | 3.68 | Na 60% | 1.28 | 1.77 | 1.58 | 1.54 |
| 112 | 3.74 | Br 58% | 0.83 | 1.17 | 1.16 | 1.06 |
| 113 | 3.76 | Br 50% | 0.83 | 1.42 | 1.26 | 1.17 |
| 114 | 3.81 | Br 48% | 1.26 | 1.60 | 1.64 | 1.50 |
| 115 | 3.85 | Br 64% | 0.66 | 1.27 | 0.52 | 0.82 |
| 116 | 3.86 | Br 70% | 0.71 | 1.17 | 1.04 | 0.97 |
| 117 | 3.89 | Br 47% | 0.79 | 1.35 | 0.73 | 0.96 |
| 118 | 3.94 | Br 53% | 1.26 | 1.24 | 0.83 | 1.11 |
| 119 | 4.00 | Br 62% | 1.60 | 0.82 | 0.64 | 1.02 |
| 120 | 4.04 | Br 61% | 1.19 | 1.44 | 1.49 | 1.37 |
| 121 | 4.06 | Na 58% | 1.35 | 1.73 | 1.51 | 1.53 |
| 122 | 4.15 | Br 57% | 1.05 | 1.84 | 1.69 | 1.53 |
| 123 | 4.17 | Br 57% | 1.28 | 0.89 | 0.94 | 1.04 |
| 124 | 4.23 | Br 61% | 0.87 | 1.52 | 1.31 | 1.23 |
| 125 | 4.25 | Br 57% | 0.65 | 1.20 | 1.21 | 1.02 |
| 126 | 4.28 | Br 55% | 0.25 | 0.93 | 1.12 | 0.77 |
| 127 | 4.31 | Br 65% | 0.98 | 1.19 | 1.13 | 1.10 |
| 128 | 4.35 | Br 51% | 1.00 | 0.82 | 0.68 | 0.83 |
| 129 | 4.38 | Br 59% | 1.18 | 1.01 | 1.27 | 1.15 |
| 130 | 4.43 | Na 50% | 1.25 | 1.53 | 1.78 | 1.52 |
| 131 | 4.45 | Br 65% | 0.58 | 0.83 | 0.59 | 0.67 |
| 132 | 4.47 | Br 47% | 0.95 | 1.12 | 1.05 | 1.04 |
| 133 | 4.48 | Br 52% | 0.84 | 0.99 | 0.67 | 0.83 |
| 134 | 4.52 | Br 59% | 1.01 | 0.98 | 0.86 | 0.95 |
| 135 | 4.55 | Br 61% | 0.63 | 0.65 | 0.58 | 0.62 |
| 136 | 4.63 | Na 65% | 1.86 | 1.72 | 2.07 | 1.88 |
| 137 | 4.69 | Br 70% | 0.95 | 0.77 | 0.63 | 0.78 |
| 138 | 4.79 | Na 70% | 1.26 | 1.86 | 1.83 | 1.65 |
| 139 | 4.80 | Br 57% | 0.44 | 1.07 | 0.90 | 0.80 |
| 140 | 4.84 | Na 64% | 1.17 | 2.02 | 1.97 | 1.72 |
| 141 | 4.89 | Br 53% | 1.04 | 1.21 | 1.20 | 1.15 |
| 142 | 4.90 | Br 52% | 1.28 | 1.50 | 1.25 | 1.35 |
| 143 | 4.94 | Na 60% | 1.04 | 2.14 | 1.82 | 1.67 |
| 144 | 4.98 | Br 74% | 1.02 | 0.93 | 0.72 | 0.89 |
| 145 | 5.00 | Br 77% | 0.77 | 0.79 | 0.73 | 0.76 |
| 146 | 5.02 | Br 48% | 0.75 | 1.04 | 0.77 | 0.85 |
| 147 | 5.06 | Br 72% | 1.02 | 0.76 | 0.37 | 0.72 |
| 148 | 5.08 | Br 79% | 0.88 | 0.54 | 0.38 | 0.60 |
| 149 | 5.12 | Br 50% | 1.92 | 1.05 | 0.63 | 1.20 |
| 150 | 5.13 | Br 57% | 1.13 | 0.89 | 0.71 | 0.91 |
| 151 | 5.18 | Br 54% | 1.66 | 0.77 | 0.52 | 0.98 |
| 152 | 5.19 | Br 50% | 1.90 | 0.91 | 0.71 | 1.17 |
| 153 | 5.21 | Br 53% | 1.75 | 0.80 | 0.69 | 1.08 |
| 154 | 5.24 | Br 47% | 1.54 | 1.24 | 0.99 | 1.26 |
| 155 | 5.31 | Br 40% | 1.26 | 1.23 | 0.58 | 1.03 |
| 156 | 5.34 | Na 51% | 2.20 | 1.14 | 0.87 | 1.40 |
| 157 | 5.40 | Br 50% | 1.00 | 1.31 | 0.59 | 0.97 |
| 158 | 5.43 | Br 50% | 1.35 | 0.82 | 0.58 | 0.92 |
| 159 | 5.45 | Na 62% | 2.53 | 1.11 | 1.10 | 1.58 |
| 160 | 5.47 | Na 47% | 2.33 | 0.76 | 0.54 | 1.21 |
| 161 | 5.51 | Br 70% | 0.97 | 0.68 | 0.57 | 0.74 |
| 162 | 5.54 | Br 60% | 1.17 | 0.70 | 0.56 | 0.81 |
| 163 | 5.59 | Br 46% | 1.94 | 0.70 | 0.56 | 1.07 |
| 164 | 5.63 | Br 44% | 1.40 | 0.88 | 1.01 | 1.10 |
| 165 | 5.69 | Br 74% | 0.81 | 0.26 | 0.61 | 0.56 |
| 166 | 5.70 | Br 51% | 1.38 | 0.62 | 0.51 | 0.84 |
| 167 | 5.76 | Br 41% | 1.71 | 0.76 | 0.68 | 1.05 |
| 168 | 5.77 | Br 66% | 0.81 | 0.54 | 0.75 | 0.70 |
| 169 | 5.79 | Br 54% | 0.89 | 0.47 | 0.52 | 0.62 |
| 170 | 5.80 | Br 63% | 1.03 | 0.62 | 0.68 | 0.78 |
| 171 | 5.82 | Br 54% | 1.61 | 0.76 | 0.59 | 0.99 |
| 172 | 5.85 | Br 61% | 1.07 | 0.39 | 0.45 | 0.64 |
| 173 | 5.91 | Br 57% | 0.97 | 0.36 | 0.52 | 0.62 |
| 174 | 5.96 | Br 53% | 1.55 | 0.60 | 0.42 | 0.86 |
| 175 | 6.02 | Br 51% | 1.11 | 0.48 | 0.47 | 0.69 |
| 176 | 6.12 | Na 58% | 1.82 | 0.76 | 0.28 | 0.95 |
| 177 | 6.16 | Br 42% | 0.81 | 0.63 | 0.62 | 0.69 |
| 178 | 6.27 | Ca 53% | 1.01 | 0.60 | 0.38 | 0.67 |
| 179 | 6.27 | Br 42% | 1.01 | 0.60 | 0.38 | 0.67 |
| 180 | 6.38 | Br 47% | 0.85 | 0.43 | −0.24 | 0.34 |
| 181 | 6.47 | Ca 60% | 1.29 | 0.76 | 0.37 | 0.80 |
| 182 | 6.61 | Ca 63% | 0.44 | 0.83 | 0.81 | 0.69 |
| 183 | 6.73 | Br 53% | 0.74 | 0.04 | −0.44 | 0.11 |
| 184 | 7.24 | Br 61% | 0.15 | −0.03 | 0.58 | 0.23 |
| 185 | 7.38 | Pd 60% | 0.95 | 0.21 | 0.14 | 0.43 |
| 186 | 7.43 | Pd 61% | 0.42 | 0.11 | 0.10 | 0.21 |
| 187 | 7.53 | Br 50% | −0.03 | −0.04 | 0.11 | 0.01 |
| 188 | 7.58 | Pd 43% | −0.05 | 0.02 | 0.16 | 0.04 |
| 189 | 7.64 | Pd 63% | 0.17 | 0.18 | 0.32 | 0.22 |

Over the whole mesh, with the branches numbered by frequency at each wave vector:

| Branch | Range (THz) | Mean γ | Its standard deviation | Heat capacity at 300 K (k) | Mostly |
| --- | --- | --- | --- | --- | --- |
| 1 | 0.05 to 0.47 | 2.47 | 1.11 | 0.979 | Br 45% |
| 2 | 0.11 to 0.52 | 1.55 | 0.74 | 1.000 | Br 42% |
| 3 | 0.22 to 0.55 | 2.57 | 1.11 | 0.999 | Hg 42% |
| 4 | 0.46 to 0.58 | 2.12 | 1.03 | 0.999 | Hg 47% |
| 5 | 0.50 to 0.60 | 1.96 | 1.24 | 0.999 | Hg 45% |
| 6 | 0.53 to 0.64 | 1.05 | 0.55 | 0.999 | Hg 47% |
| 7 | 0.58 to 0.65 | 0.97 | 0.35 | 0.999 | Hg 48% |
| 8 | 0.63 to 0.69 | 1.05 | 0.35 | 0.999 | Hg 44% |
| 9 | 0.65 to 0.70 | 0.92 | 0.42 | 0.999 | Hg 44% |
| 10 | 0.68 to 0.74 | 0.94 | 0.39 | 0.999 | Hg 40% |
| 11 | 0.71 to 0.77 | 0.81 | 0.28 | 0.999 | Hg 40% |
| 12 | 0.74 to 0.80 | 0.71 | 0.28 | 0.999 | Br 42% |
| 13 | 0.77 to 0.82 | 0.81 | 0.24 | 0.999 | Br 47% |
| 14 | 0.78 to 0.83 | 0.84 | 0.23 | 0.999 | Br 44% |
| 15 | 0.79 to 0.85 | 0.69 | 0.26 | 0.999 | Br 45% |
| 16 | 0.82 to 0.87 | 0.77 | 0.28 | 0.998 | Br 45% |
| 17 | 0.84 to 0.90 | 0.72 | 0.37 | 0.998 | Br 46% |
| 18 | 0.86 to 0.91 | 0.71 | 0.31 | 0.998 | Br 46% |
| 19 | 0.88 to 0.93 | 0.60 | 0.31 | 0.998 | Br 47% |
| 20 | 0.90 to 0.94 | 0.66 | 0.28 | 0.998 | Br 48% |
| 21 | 0.91 to 0.96 | 0.75 | 0.25 | 0.998 | Br 50% |
| 22 | 0.94 to 0.98 | 0.71 | 0.25 | 0.998 | Br 50% |
| 23 | 0.96 to 1.00 | 0.70 | 0.21 | 0.998 | Br 52% |
| 24 | 0.97 to 1.02 | 0.73 | 0.27 | 0.998 | Br 51% |
| 25 | 0.99 to 1.04 | 0.73 | 0.27 | 0.998 | Br 52% |
| 26 | 1.01 to 1.06 | 0.72 | 0.24 | 0.998 | Br 52% |
| 27 | 1.03 to 1.08 | 0.70 | 0.22 | 0.998 | Br 55% |
| 28 | 1.06 to 1.09 | 0.72 | 0.24 | 0.998 | Br 55% |
| 29 | 1.08 to 1.12 | 0.67 | 0.25 | 0.997 | Br 55% |
| 30 | 1.10 to 1.14 | 0.81 | 0.24 | 0.997 | Br 55% |
| 31 | 1.12 to 1.16 | 0.84 | 0.21 | 0.997 | Br 55% |
| 32 | 1.14 to 1.17 | 0.89 | 0.22 | 0.997 | Br 55% |
| 33 | 1.16 to 1.19 | 0.97 | 0.22 | 0.997 | Br 56% |
| 34 | 1.17 to 1.21 | 0.97 | 0.17 | 0.997 | Br 57% |
| 35 | 1.19 to 1.22 | 0.98 | 0.19 | 0.997 | Br 58% |
| 36 | 1.21 to 1.24 | 0.98 | 0.19 | 0.997 | Br 58% |
| 37 | 1.22 to 1.26 | 1.00 | 0.24 | 0.997 | Br 58% |
| 38 | 1.25 to 1.28 | 0.95 | 0.25 | 0.997 | Br 59% |
| 39 | 1.27 to 1.31 | 1.04 | 0.23 | 0.996 | Br 58% |
| 40 | 1.29 to 1.32 | 0.94 | 0.19 | 0.996 | Br 58% |
| 41 | 1.31 to 1.34 | 0.89 | 0.19 | 0.996 | Br 58% |
| 42 | 1.33 to 1.36 | 0.93 | 0.17 | 0.996 | Br 61% |
| 43 | 1.34 to 1.38 | 0.92 | 0.22 | 0.996 | Br 62% |
| 44 | 1.35 to 1.41 | 0.98 | 0.27 | 0.996 | Br 62% |
| 45 | 1.38 to 1.44 | 1.08 | 0.23 | 0.996 | Br 63% |
| 46 | 1.41 to 1.46 | 1.08 | 0.20 | 0.996 | Br 62% |
| 47 | 1.43 to 1.48 | 1.09 | 0.21 | 0.996 | Br 61% |
| 48 | 1.45 to 1.51 | 1.06 | 0.16 | 0.995 | Br 63% |
| 49 | 1.48 to 1.53 | 1.05 | 0.19 | 0.995 | Br 63% |
| 50 | 1.50 to 1.55 | 1.04 | 0.15 | 0.995 | Br 64% |
| 51 | 1.53 to 1.58 | 0.97 | 0.12 | 0.995 | Br 64% |
| 52 | 1.56 to 1.60 | 1.04 | 0.15 | 0.995 | Br 63% |
| 53 | 1.58 to 1.64 | 1.04 | 0.16 | 0.995 | Br 66% |
| 54 | 1.61 to 1.66 | 1.00 | 0.18 | 0.994 | Br 67% |
| 55 | 1.63 to 1.68 | 1.08 | 0.13 | 0.994 | Br 67% |
| 56 | 1.66 to 1.71 | 1.23 | 0.16 | 0.994 | Br 67% |
| 57 | 1.68 to 1.75 | 1.19 | 0.17 | 0.994 | Br 66% |
| 58 | 1.71 to 1.77 | 1.16 | 0.14 | 0.994 | Br 65% |
| 59 | 1.75 to 1.79 | 1.19 | 0.15 | 0.993 | Br 65% |
| 60 | 1.77 to 1.82 | 1.24 | 0.13 | 0.993 | Br 66% |
| 61 | 1.80 to 1.86 | 1.25 | 0.17 | 0.993 | Br 66% |
| 62 | 1.83 to 1.89 | 1.28 | 0.17 | 0.993 | Br 68% |
| 63 | 1.86 to 1.92 | 1.32 | 0.17 | 0.992 | Br 68% |
| 64 | 1.88 to 1.94 | 1.29 | 0.15 | 0.992 | Br 69% |
| 65 | 1.92 to 1.97 | 1.28 | 0.20 | 0.992 | Br 72% |
| 66 | 1.94 to 1.99 | 1.29 | 0.21 | 0.992 | Br 73% |
| 67 | 1.98 to 2.01 | 1.31 | 0.21 | 0.992 | Br 72% |
| 68 | 1.99 to 2.04 | 1.35 | 0.18 | 0.991 | Br 74% |
| 69 | 2.02 to 2.06 | 1.44 | 0.20 | 0.991 | Br 74% |
| 70 | 2.05 to 2.09 | 1.42 | 0.15 | 0.991 | Br 74% |
| 71 | 2.07 to 2.11 | 1.51 | 0.20 | 0.991 | Br 75% |
| 72 | 2.10 to 2.15 | 1.48 | 0.16 | 0.990 | Br 75% |
| 73 | 2.13 to 2.17 | 1.47 | 0.12 | 0.990 | Br 76% |
| 74 | 2.15 to 2.20 | 1.46 | 0.12 | 0.990 | Br 76% |
| 75 | 2.18 to 2.22 | 1.55 | 0.14 | 0.990 | Br 77% |
| 76 | 2.20 to 2.26 | 1.56 | 0.13 | 0.989 | Br 78% |
| 77 | 2.24 to 2.29 | 1.57 | 0.18 | 0.989 | Br 77% |
| 78 | 2.27 to 2.32 | 1.51 | 0.16 | 0.989 | Br 76% |
| 79 | 2.30 to 2.34 | 1.50 | 0.13 | 0.989 | Br 75% |
| 80 | 2.33 to 2.39 | 1.48 | 0.14 | 0.988 | Br 76% |
| 81 | 2.38 to 2.44 | 1.59 | 0.19 | 0.988 | Br 75% |
| 82 | 2.41 to 2.46 | 1.51 | 0.18 | 0.987 | Br 75% |
| 83 | 2.43 to 2.49 | 1.59 | 0.14 | 0.987 | Br 76% |
| 84 | 2.48 to 2.55 | 1.39 | 0.10 | 0.987 | Br 70% |
| 85 | 2.50 to 2.58 | 1.33 | 0.12 | 0.986 | Br 75% |
| 86 | 2.57 to 2.63 | 1.24 | 0.08 | 0.986 | Br 81% |
| 87 | 2.62 to 2.68 | 1.27 | 0.09 | 0.985 | Br 81% |
| 88 | 2.65 to 2.70 | 1.25 | 0.10 | 0.985 | Br 80% |
| 89 | 2.69 to 2.74 | 1.20 | 0.09 | 0.984 | Br 79% |
| 90 | 2.74 to 2.80 | 1.23 | 0.08 | 0.984 | Br 79% |
| 91 | 2.78 to 2.84 | 1.29 | 0.15 | 0.983 | Br 77% |
| 92 | 2.85 to 2.91 | 1.93 | 0.28 | 0.982 | Br 75% |
| 93 | 2.89 to 2.97 | 1.72 | 0.28 | 0.982 | Br 77% |
| 94 | 2.95 to 3.01 | 1.25 | 0.13 | 0.981 | Br 69% |
| 95 | 2.99 to 3.04 | 1.37 | 0.11 | 0.981 | Br 73% |
| 96 | 3.07 to 3.12 | 0.83 | 0.08 | 0.980 | Br 69% |
| 97 | 3.10 to 3.15 | 0.81 | 0.13 | 0.979 | Br 66% |
| 98 | 3.13 to 3.18 | 1.03 | 0.12 | 0.979 | Br 71% |
| 99 | 3.18 to 3.21 | 0.93 | 0.13 | 0.979 | Br 67% |
| 100 | 3.20 to 3.26 | 0.87 | 0.17 | 0.978 | Br 68% |
| 101 | 3.23 to 3.28 | 0.72 | 0.19 | 0.978 | Br 63% |
| 102 | 3.26 to 3.32 | 0.73 | 0.15 | 0.977 | Br 59% |
| 103 | 3.32 to 3.36 | 0.94 | 0.15 | 0.977 | Br 72% |
| 104 | 3.35 to 3.40 | 1.06 | 0.18 | 0.976 | Br 74% |
| 105 | 3.38 to 3.45 | 1.14 | 0.17 | 0.976 | Br 75% |
| 106 | 3.43 to 3.48 | 1.29 | 0.17 | 0.975 | Br 67% |
| 107 | 3.45 to 3.50 | 1.34 | 0.18 | 0.975 | Br 69% |
| 108 | 3.51 to 3.54 | 1.34 | 0.15 | 0.974 | Br 61% |
| 109 | 3.55 to 3.58 | 1.33 | 0.12 | 0.973 | Br 57% |
| 110 | 3.57 to 3.62 | 1.26 | 0.12 | 0.973 | Br 59% |
| 111 | 3.65 to 3.71 | 1.47 | 0.10 | 0.972 | Na 46% |
| 112 | 3.70 to 3.75 | 1.30 | 0.12 | 0.971 | Br 52% |
| 113 | 3.74 to 3.77 | 1.23 | 0.11 | 0.970 | Br 55% |
| 114 | 3.77 to 3.82 | 1.18 | 0.14 | 0.970 | Br 61% |
| 115 | 3.80 to 3.86 | 1.11 | 0.12 | 0.969 | Br 63% |
| 116 | 3.85 to 3.90 | 1.07 | 0.12 | 0.969 | Br 58% |
| 117 | 3.88 to 3.94 | 0.81 | 0.11 | 0.968 | Na 50% |
| 118 | 3.92 to 3.97 | 0.98 | 0.08 | 0.967 | Br 59% |
| 119 | 3.99 to 4.07 | 1.14 | 0.15 | 0.966 | Br 58% |
| 120 | 4.02 to 4.11 | 1.29 | 0.10 | 0.965 | Br 56% |
| 121 | 4.05 to 4.14 | 1.24 | 0.16 | 0.965 | Br 55% |
| 122 | 4.13 to 4.18 | 1.08 | 0.20 | 0.964 | Br 57% |
| 123 | 4.17 to 4.23 | 1.18 | 0.18 | 0.963 | Br 60% |
| 124 | 4.21 to 4.27 | 1.12 | 0.22 | 0.963 | Br 57% |
| 125 | 4.23 to 4.30 | 1.14 | 0.19 | 0.962 | Br 55% |
| 126 | 4.26 to 4.32 | 1.01 | 0.20 | 0.962 | Br 58% |
| 127 | 4.31 to 4.36 | 1.01 | 0.17 | 0.961 | Br 55% |
| 128 | 4.35 to 4.39 | 1.11 | 0.20 | 0.960 | Br 50% |
| 129 | 4.37 to 4.41 | 1.06 | 0.19 | 0.960 | Br 53% |
| 130 | 4.40 to 4.45 | 1.14 | 0.22 | 0.959 | Br 48% |
| 131 | 4.43 to 4.47 | 1.18 | 0.21 | 0.959 | Br 45% |
| 132 | 4.47 to 4.51 | 0.89 | 0.19 | 0.958 | Br 54% |
| 133 | 4.49 to 4.55 | 0.76 | 0.14 | 0.958 | Br 59% |
| 134 | 4.52 to 4.59 | 0.72 | 0.12 | 0.957 | Br 63% |
| 135 | 4.55 to 4.61 | 1.06 | 0.16 | 0.956 | Br 57% |
| 136 | 4.62 to 4.67 | 1.21 | 0.27 | 0.955 | Br 56% |
| 137 | 4.66 to 4.71 | 1.34 | 0.25 | 0.954 | Br 49% |
| 138 | 4.76 to 4.80 | 1.20 | 0.22 | 0.953 | Na 46% |
| 139 | 4.78 to 4.83 | 1.15 | 0.27 | 0.952 | Na 48% |
| 140 | 4.81 to 4.88 | 1.27 | 0.23 | 0.951 | Na 52% |
| 141 | 4.84 to 4.92 | 1.45 | 0.24 | 0.951 | Na 51% |
| 142 | 4.88 to 4.94 | 1.41 | 0.17 | 0.950 | Br 46% |
| 143 | 4.93 to 4.97 | 1.08 | 0.22 | 0.949 | Br 61% |
| 144 | 4.95 to 4.99 | 1.05 | 0.19 | 0.949 | Br 66% |
| 145 | 4.98 to 5.02 | 0.98 | 0.17 | 0.948 | Br 64% |
| 146 | 5.01 to 5.05 | 1.03 | 0.16 | 0.948 | Br 55% |
| 147 | 5.05 to 5.07 | 0.82 | 0.12 | 0.947 | Br 63% |
| 148 | 5.07 to 5.10 | 0.84 | 0.13 | 0.947 | Br 68% |
| 149 | 5.10 to 5.13 | 1.11 | 0.19 | 0.946 | Br 55% |
| 150 | 5.12 to 5.15 | 1.10 | 0.19 | 0.946 | Br 55% |
| 151 | 5.14 to 5.18 | 0.87 | 0.23 | 0.945 | Br 64% |
| 152 | 5.16 to 5.20 | 0.82 | 0.22 | 0.945 | Br 61% |
| 153 | 5.20 to 5.26 | 1.23 | 0.17 | 0.944 | Br 44% |
| 154 | 5.22 to 5.28 | 1.15 | 0.18 | 0.943 | Br 43% |
| 155 | 5.27 to 5.34 | 1.21 | 0.17 | 0.942 | Na 45% |
| 156 | 5.32 to 5.37 | 1.26 | 0.10 | 0.941 | Na 45% |
| 157 | 5.39 to 5.44 | 1.01 | 0.14 | 0.940 | Br 47% |
| 158 | 5.42 to 5.45 | 1.01 | 0.15 | 0.939 | Br 48% |
| 159 | 5.45 to 5.49 | 1.23 | 0.16 | 0.939 | Br 43% |
| 160 | 5.48 to 5.52 | 1.23 | 0.14 | 0.938 | Na 42% |
| 161 | 5.51 to 5.54 | 0.88 | 0.15 | 0.937 | Br 60% |
| 162 | 5.53 to 5.57 | 0.98 | 0.14 | 0.937 | Br 53% |
| 163 | 5.57 to 5.61 | 0.87 | 0.10 | 0.936 | Br 52% |
| 164 | 5.61 to 5.67 | 0.99 | 0.07 | 0.935 | Br 47% |
| 165 | 5.67 to 5.71 | 0.68 | 0.17 | 0.934 | Br 63% |
| 166 | 5.70 to 5.74 | 0.89 | 0.11 | 0.933 | Br 53% |
| 167 | 5.73 to 5.77 | 0.79 | 0.14 | 0.932 | Br 56% |
| 168 | 5.76 to 5.78 | 0.66 | 0.11 | 0.932 | Br 63% |
| 169 | 5.78 to 5.81 | 0.78 | 0.12 | 0.931 | Br 58% |
| 170 | 5.80 to 5.83 | 0.80 | 0.10 | 0.931 | Br 57% |
| 171 | 5.83 to 5.85 | 0.82 | 0.10 | 0.930 | Br 51% |
| 172 | 5.85 to 5.92 | 0.74 | 0.11 | 0.929 | Br 55% |
| 173 | 5.88 to 5.94 | 0.73 | 0.09 | 0.928 | Br 54% |
| 174 | 5.95 to 5.97 | 0.86 | 0.11 | 0.928 | Br 51% |
| 175 | 6.02 to 6.07 | 0.80 | 0.05 | 0.926 | Br 49% |
| 176 | 6.11 to 6.16 | 0.76 | 0.11 | 0.924 | Br 37% |
| 177 | 6.12 to 6.19 | 0.78 | 0.09 | 0.923 | Na 37% |
| 178 | 6.25 to 6.29 | 0.74 | 0.03 | 0.920 | Ca 44% |
| 179 | 6.28 to 6.35 | 0.60 | 0.05 | 0.919 | Br 42% |
| 180 | 6.36 to 6.38 | 0.33 | 0.05 | 0.918 | Br 48% |
| 181 | 6.47 to 6.54 | 0.78 | 0.02 | 0.914 | Ca 64% |
| 182 | 6.60 to 6.70 | 0.70 | 0.02 | 0.911 | Ca 63% |
| 183 | 6.72 to 6.75 | 0.12 | 0.02 | 0.909 | Br 53% |
| 184 | 7.24 to 7.25 | 0.23 | 0.00 | 0.895 | Br 60% |
| 185 | 7.37 to 7.39 | 0.40 | 0.01 | 0.891 | Pd 59% |
| 186 | 7.43 to 7.47 | 0.21 | 0.01 | 0.890 | Pd 55% |
| 187 | 7.52 to 7.55 | 0.04 | 0.02 | 0.887 | Br 47% |
| 188 | 7.58 to 7.61 | 0.05 | 0.01 | 0.886 | Br 44% |
| 189 | 7.64 to 7.66 | 0.22 | 0.00 | 0.884 | Pd 63% |

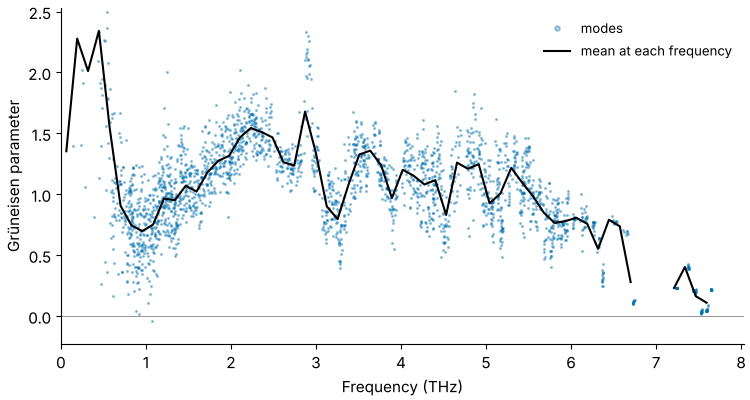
The volume Grüneisen parameters of 2,500 modes of S6 picked at random from the mesh, of which 21 lie outside the plot. A positive one softens as the crystal swells. Modes with a negative one hold 0.1% of the heat capacity at 300 K.

#### Expansion to first order

Warming at a fixed cell builds up a thermal pressure, positive in compression, whose slope with temperature is Σ c·γᵢ/V over the modes, where c is a mode's heat capacity. Letting the cell yield turns that into α = S·Σ c·γ/V. At 300 K, Cv = 2.9117 k per atom and V = 27.353 Å³ per atom, so Cv/V = 1.4697 MPa/K.

| Direction | γ, weighted by heat capacity | Thermal pressure's slope (MPa/K) | α (10⁻⁶/K) |
| --- | --- | --- | --- |
| xx | 1.124 | 1.653 | 27.35 |
| yy | 1.075 | 1.581 | 33.16 |
| zz | 0.984 | 1.446 | 30.87 |
| yz | 0.048 | 0.071 | 18.16 |
| xz | −0.006 | −0.009 | −12.74 |
| xy | −0.156 | −0.230 | −46.36 |

The first three add up to a volume coefficient of 91.4×10⁻⁶/K, and the shears are engineering strains. The tensor's principal values are 6.8, 26.5, 58.1×10⁻⁶/K. Zero-point motion alone swells the static cell by 0.65% in volume. The heat capacity at constant pressure adds T·V·α·C·α, which is 0.0917 k per atom at 300 K.

| T (K) | γ = αBV/Cv | α along a (10⁻⁶/K) | along b | along c | α volume | Volume over the static one (%) | Cp (J/(K mol of atoms)) |
| --- | --- | --- | --- | --- | --- | --- | --- |
| 30 | 1.156 | 9.36 | 22.32 | 8.07 | 33.66 | 0.696 | 8.233 |
| 40 | 1.160 | 11.77 | 28.06 | 10.67 | 44.48 | 0.735 | 10.859 |
| 50 | 1.153 | 14.04 | 32.48 | 12.90 | 53.44 | 0.784 | 13.140 |
| 75 | 1.126 | 18.74 | 39.34 | 16.86 | 68.85 | 0.939 | 17.388 |
| 100 | 1.105 | 21.84 | 42.81 | 19.12 | 77.47 | 1.123 | 19.990 |
| 125 | 1.091 | 23.77 | 44.70 | 20.43 | 82.45 | 1.323 | 21.595 |
| 150 | 1.083 | 25.01 | 45.82 | 21.24 | 85.50 | 1.534 | 22.632 |
| 200 | 1.073 | 26.41 | 47.01 | 22.11 | 88.81 | 1.970 | 23.847 |
| 250 | 1.069 | 27.11 | 47.58 | 22.55 | 90.46 | 2.419 | 24.527 |
| 300 | 1.066 | 27.51 | 47.90 | 22.79 | 91.38 | 2.874 | 24.972 |
| 350 | 1.064 | 27.76 | 48.10 | 22.94 | 91.95 | 3.332 | 25.298 |
| 400 | 1.063 | 27.93 | 48.23 | 23.04 | 92.32 | 3.793 | 25.559 |
| 450 | 1.062 | 28.04 | 48.32 | 23.11 | 92.58 | 4.255 | 25.781 |
| 500 | 1.062 | 28.12 | 48.38 | 23.16 | 92.76 | 4.719 | 25.978 |

Under 30 K the mesh is too coarse for the few modes that count. By 600 K the strain from warming has passed 1.7% in the mean or 3% in one direction, and a theory of first order gives no value.

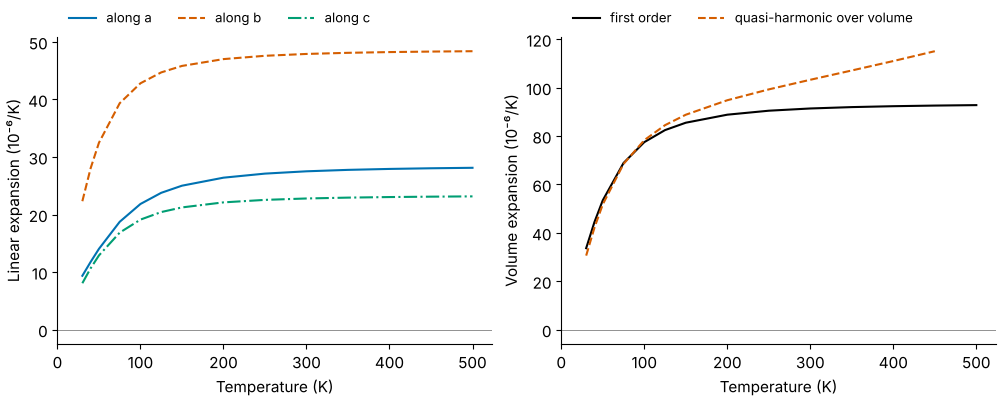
The coefficients of thermal expansion of S6, along the conventional cell's axes to first order (left) and of its volume (right). The first-order curves end before the strain from warming passes 1.7% in the mean or 3% in one direction. The quasi-harmonic curve ends where its least free energy leaves the volumes in the fit, or at 1,000 K.

#### The quasi-harmonic approximation over volume

At each of these volumes the cell's shape and the atoms were relaxed in the static potential, and the phonons were calculated again. Energies are in meV per atom, the static one being measured from the static minimum.

| Change (%) | Volume (Å³/atom) | Static energy | Static pressure (GPa) | Lowest mode (THz) | Mean (THz) | Phonons' free energy at 0 K | 300 K | 600 K | 900 K | In the fit |
| --- | --- | --- | --- | --- | --- | --- | --- | --- | --- | --- |
| −3.5 | 26.396 | 1.74 | 0.612 | 0.05 | 3.343 | 20.74 | −64.64 | −238.64 | −452.80 | yes |
| −2.0 | 26.806 | 0.62 | 0.370 | 0.06 | 3.307 | 20.52 | −65.54 | −240.41 | −455.45 | yes |
| −1.0 | 27.079 | 0.15 | 0.178 | 0.05 | 3.276 | 20.32 | −66.28 | −241.85 | −457.60 | yes |
| 0.0 | 27.353 | 0.00 | 0.000 | 0.05 | 3.245 | 20.13 | −67.09 | −243.43 | −459.97 | yes |
| 1.0 | 27.627 | 0.14 | −0.165 | 0.04 | 3.215 | 19.94 | −67.91 | −245.05 | −462.39 | yes |
| 2.0 | 27.900 | 0.55 | −0.316 | 0.04 | 3.186 | 19.76 | −68.76 | −246.72 | −464.88 | yes |
| 3.5 | 28.310 | 1.64 | −0.524 | 0.03 | 3.145 | 19.51 | −69.76 | −248.69 | −467.83 | yes |
| 5.0 | 28.721 | 3.22 | −0.708 | 0.02 | 3.105 | 19.26 | −70.97 | −251.06 | −471.38 | yes |
| 7.0 | 29.268 | 6.01 | −0.919 | 0.02i | 3.055 | 18.95 | −72.58 | −254.24 | −476.13 | no |
| 9.5 | 29.952 | 10.31 | −1.073 | 0.04i | 3.016 | 18.71 | −74.25 | −257.54 | −481.05 | no |

Modes that are imaginary or under 0.1 THz are left out of the sums, and take their entropy with them. So the fit uses the longest run of volumes round the static one in which a real lowest mode keeps a third of its frequency, the share that is left out changes by under 0.05%, the cell relaxed, and the results lie on smooth curves.

The static energy is fitted by a third-order Birch–Murnaghan curve, which gives the calculated pressures within 0.05 GPa, and the phonons' free energy by a parabola, which misses it at 300 K by at most 0.129 meV per atom. Their sum F is least at the equilibrium volume. There B = V·∂²F/∂V², α = (∂s/∂V)/B with s the entropy, and Cp = Cv + T·V·B·α².

| T (K) | Volume (Å³/atom) | B (GPa) | α volume (10⁻⁶/K) | The same to first order | Cp (J/(K mol of atoms)) |
| --- | --- | --- | --- | --- | --- |
| 0 | 27.5349 | 15.7 | 0.0 | 0.0 | 0.000 |
| 50 | 27.5680 | 15.6 | 51.8 | 53.4 | 13.210 |
| 75 | 27.6099 | 15.5 | 68.5 | 68.9 | 17.447 |
| 100 | 27.6610 | 15.3 | 78.3 | 77.5 | 20.033 |
| 125 | 27.7174 | 15.2 | 84.5 | 82.4 | 21.623 |
| 150 | 27.7773 | 15.1 | 88.8 | 85.5 | 22.650 |
| 200 | 27.9058 | 14.8 | 94.8 | 88.8 | 23.856 |
| 250 | 28.0412 | 14.5 | 99.3 | 90.5 | 24.544 |
| 300 | 28.1836 | 14.2 | 103.2 | 91.4 | 25.011 |
| 350 | 28.3324 | 13.9 | 107.1 | 91.9 | 25.376 |
| 400 | 28.4870 | 13.5 | 111.0 | 92.3 | 25.692 |
| 450 | 28.6486 | 13.2 | 115.0 | 92.6 | 25.989 |

By 500 K the least free energy has left the volumes in the fit, and no value is given.

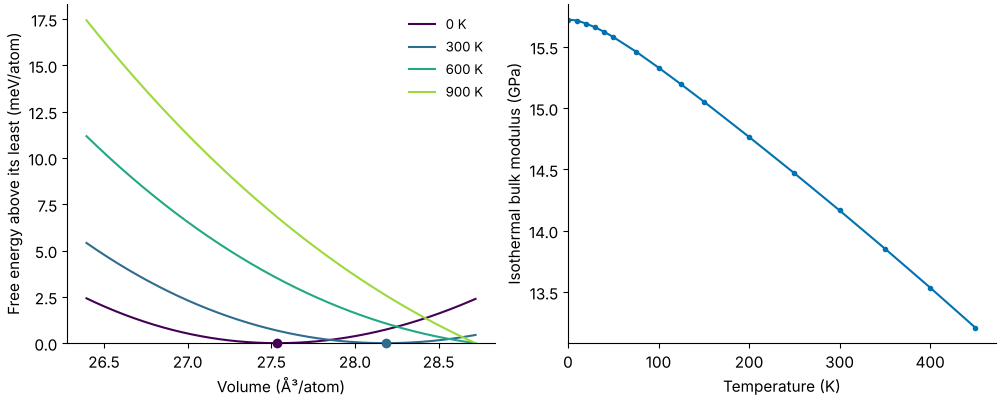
The fitted quasi-harmonic free energy of S6 against volume, each curve measured from its own lowest value, with a dot on each minimum that lies inside the range (left). The bulk modulus is the curvature at the minimum (right).

#### Error bars

The first-order calculation was repeated with a supercell of 126 atoms, a mesh of 6×4×4 and strains of ±1.0%. Its lowest mode is 0.09 THz. At 300 K the two runs give the following.

| Run | α along a (10⁻⁶/K) | along b | along c | α volume | γ = αBV/Cv | Static B (GPa) | Cp (J/(K mol of atoms)) | Entropy (J/(K mol of atoms)) |
| --- | --- | --- | --- | --- | --- | --- | --- | --- |
| Main | 27.51 | 47.90 | 22.79 | 91.38 | 1.07 | 17.14 | 24.97 | 47.27 |
| Repeated | 28.99 | 48.15 | 23.14 | 93.19 | 1.09 | 17.16 | 25.00 | 47.38 |

The fit over volume was repeated without an outer volume.

| Fit | B (GPa) | α volume (10⁻⁶/K) |
| --- | --- | --- |
| All volumes | 14.17 | 103.24 |
| Without the smallest | 14.62 | 97.44 |
| Without the largest | 15.03 | 100.34 |

The potential was tested against r²SCAN+rVV10 in a cell of 63 atoms of S6, at rest and with every atom moved at random by about 0.06 Å along each axis, one way and then the opposite way. The part of the forces that changes sign is harmonic, and the part that keeps its sign is anharmonic.

| Part | DFT's rms force (eV/Å) | The potential's over DFT's, by least squares | Rms miss |
| --- | --- | --- | --- |
| Harmonic | 0.3774 | 1.03 | 6% |
| Anharmonic | 0.0992 | 1.01 | 4% |

Scaling each set of constants to match DFT gives a further row. The expansion goes as the cubic constants over the square of the harmonic ones, γ as their plain ratio, B as the harmonic ones, and the entropy as −1.5R times their logarithm.

| Value | Source | Arithmetic | Change |
| --- | --- | --- | --- |
| Volume expansion, first order (10⁻⁶/K) | supercell, mesh and strain | 93.19 − 91.38 | 1.81 |
| Volume expansion, first order (10⁻⁶/K) | the two theories | 103.24 − 91.38 | 11.86 |
| Volume expansion, first order (10⁻⁶/K) | the potential against DFT | 91.38 × (1.03²/1.01 − 1) | 4.61 |
| Volume expansion, quasi-harmonic over volume (10⁻⁶/K) | the two theories | 91.38 − 103.24 | −11.86 |
| Volume expansion, quasi-harmonic over volume (10⁻⁶/K) | the fit's range | 97.44 − 103.24 | −5.80 |
| Volume expansion, quasi-harmonic over volume (10⁻⁶/K) | the potential against DFT | 103.24 × (1.03²/1.01 − 1) | 5.20 |
| Grüneisen parameter, αBV/Cv | supercell, mesh and strain | 1.09 − 1.07 | 0.02 |
| Grüneisen parameter, αBV/Cv | the two theories | 11.86 × 0.0117, which is BV/Cv in 10⁶ K | 0.14 |
| Grüneisen parameter, αBV/Cv | the potential against DFT | 1.07 × (1.03/1.01 − 1) | 0.02 |
| Cp (J/(K mol of atoms)) | supercell, mesh and strain | 25.00 − 24.97 | 0.03 |
| Cp (J/(K mol of atoms)) | the expansion's bar | 2 × 12.85/91.38 × 0.76, which is Cp − Cv | 0.21 |
| Vibrational entropy (J/(K mol of atoms)) | supercell, mesh and strain | 47.38 − 47.27 | 0.11 |
| Vibrational entropy (J/(K mol of atoms)) | the potential against DFT | 1.5R × ln 1.03 | 0.37 |
| Static bulk modulus (GPa) | supercell, mesh and strain | 17.16 − 17.14 | 0.02 |
| Static bulk modulus (GPa) | the potential against DFT | 17.14 × (1/1.03 − 1) | −0.50 |
| Bulk modulus, quasi-harmonic over volume (GPa) | the fit's range | 15.03 − 14.17 | 0.86 |
| Bulk modulus, quasi-harmonic over volume (GPa) | the potential against DFT | 14.17 × (1/1.03 − 1) | −0.41 |

A value's bar is the root of the sum of the squares of its changes, and at least one in the last place that is printed.

### The polymorph's values

| At 300 K | Value | Error bar | The bar covers |
| --- | --- | --- | --- |
| Volume expansion, first order (10⁻⁶/K) | 91.4 | ±12.9 | supercell, mesh and strain; the two theories; the potential against DFT |
| Volume expansion, quasi-harmonic over volume (10⁻⁶/K) | 103.2 | ±14.2 | the two theories; the fit's range; the potential against DFT |
| Grüneisen parameter, αBV/Cv | 1.07 | ±0.14 | supercell, mesh and strain; the two theories; the potential against DFT |
| Cp (J/(K mol of atoms)) | 24.97 | ±0.21 | supercell, mesh and strain; the expansion's bar |
| Vibrational entropy (J/(K mol of atoms)) | 47.27 | ±0.39 | supercell, mesh and strain; the potential against DFT |
| Static bulk modulus (GPa) | 17.1 | ±0.5 | supercell, mesh and strain; the potential against DFT |
| Bulk modulus, quasi-harmonic over volume (GPa) | 14.2 | ±1.0 | the fit's range; the potential against DFT |
| Cp (J/(g K)) | 0.308 | ±0.003 | supercell, mesh and strain; the expansion's bar |
| Debye temperature of the hot limit, from the mean square frequency (K) | 234 | not calculated | nothing |

The linear expansion of S6 at 300 K, to first order and in 10⁻⁶/K, is:

| Run | Along a | Along b | Along c | Least principal value | Middle | Greatest |
| --- | --- | --- | --- | --- | --- | --- |
| Main | 27.5 | 47.9 | 22.8 | 6.8 | 26.5 | 58.1 |
| Repeated with other settings | 29.0 | 48.2 | 23.1 | 8.7 | 26.6 | 58.0 |

As a test, six supercells were drawn from the harmonic phonons' own distribution of displacements, with zero-point motion. This is the rms force that the harmonic constants miss in them, as a share of the whole, at the first of 100, 300 and 600 K where it passes 40%. A large share need not shift an element's mean frequency much.

| T (K) | All atoms of S6 | Na | Ca | Cu | Br | Pd | Hg |
| --- | --- | --- | --- | --- | --- | --- | --- |
| 100 | 36% | 27% | 26% | 56% | 35% | 15% | 26% |
| 300 | 52% | 43% | 34% | 66% | 50% | 22% | 63% |

No bar covers anharmonicity beyond the quasi-harmonic level or the functional's error. The test against DFT enters only as overall ratios of the forces in a fixed cell, and strains nothing, so the potential's error can be far over these bars, most of all in the bulk modulus. For these phonons DFT's structure of S6 was relaxed afresh in the learned potential, which changed it by 1.3% in volume and up to 0.82 Å in an atom's place. The phonons are those of the result, which can differ from the search's structure too. In S6 52% of the rms force at 300 K isn't harmonic, so its values at that temperature and above are rough. For Cu in S6 56% of the rms force isn't harmonic at 100 K, so that element's motion is rough from there. No separate long-range electric term is added to the phonons, so the splitting of longitudinal from transverse optical modes is missing at Γ and rough near it. Values above room temperature assume that the phase survives.

The route over volume fits a parabola to the phonons' free energy and entropy. On the same volumes, other polynomials give:

| T (K) | Fit | Volume expansion (10⁻⁶/K) | Bulk modulus (GPa) |
| --- | --- | --- | --- |
| 300 | Parabola, as above | 103.2 | 14.2 |
| 300 | Cubic | 84.4 | 17.2 |
| 300 | Quartic | 85.9 | 15.8 |

So these quasi-harmonic values hang on the fit's order, which no bar covers. The higher orders also follow the noise more, so they don't replace the parabola's.

## Thermal conductivity of the lattice of polymorph S6

The phonons here are calculated in the learned interatomic potential that was used for the structure search.

Phonons carry heat in two ways. Each mode travels as a particle until it is scattered, which gives κ = Σ c·v·v·τ/V from its heat capacity c, group velocity v and lifetime τ. Where branches lie closer together than their widths, heat also passes between them like a wave. That second part, the coherence, comes from the terms of the Green–Kubo formula that join two different branches at one wave vector, each weighted by a Lorentzian of their difference in frequency with the sum of their widths. It is negligible in simple crystals, but its share grows with temperature, and it can dominate in large or soft cells. Both need the modes' widths, and so the cubic part of the energy.

### Polymorph S6

The structure (63 atoms in the primitive cell) is at rest in the potential, and its harmonic constants come from a supercell of 252 atoms.

#### How anharmonic it is

Six supercells were drawn at each temperature from the harmonic phonons' own distribution of displacements, with zero-point motion and without modes under 0.3 THz. The measure is the rms of the force that the harmonic constants miss, over the rms of the whole force. Perturbation theory is taken here to be rough where that passes 0.4.

| T (K) | All atoms | Na | Ca | Cu | Br | Pd | Hg |
| --- | --- | --- | --- | --- | --- | --- | --- |
| 100 | 0.356 | 0.273 | 0.261 | 0.565 | 0.349 | 0.145 | 0.264 |
| 300 | 0.519 | 0.428 | 0.337 | 0.657 | 0.497 | 0.223 | 0.626 |
| 600 | 0.979 | 0.601 | 0.461 | 0.995 | 0.976 | 0.436 | 0.693 |

#### Third-order force constants

Each atom of the primitive cell was moved by ±0.03 Å along each axis, together with each atom within 6.62 Å of it, in a supercell of 189 atoms. That took 101,268 supercells. From the force F on a third atom, Φ = −[F(+,+) − F(+,−) − F(−,+) + F(−,−)]/(4h²), where h is the step. The constants were kept for the 61,191 ordered sets of three atoms, the first in the primitive cell, that all lie within that range of one another. They should not depend on the order of the three, and averaging over the orders changed them by 1.30%. They should also sum to zero over any one atom, since moving the whole crystal costs nothing. The cut-off breaks that rule slightly, and restoring it changed them by 0.74%.

#### Widths

A mode decays into two others, or merges with one, at a rate given by the golden rule, and its width is that rate over 2π. The sum runs over a mesh of 64 wave vectors, of which 36 are distinct, with tetrahedra for the conservation of energy. Natural isotopes add a width that doesn't depend on temperature. Widths here are full widths in THz, and a lifetime is τ = 1/(2π × width). These are the optical modes at Γ. The rule fails for a mode that is wider than its frequency, and overstates the isotopes' width in a flat branch. No separate long-range electric term is added to the phonons, so the splitting of longitudinal from transverse optical modes is missing at Γ and rough near it.

| Mode | THz | Width at 100 K | 300 K | 600 K | From isotopes | Lifetime at 300 K (ps) |
| --- | --- | --- | --- | --- | --- | --- |
| 4 | 0.47 | 0.0190 | 0.0612 | 0.1233 | 0.0000 | 2.60 |
| 5 | 0.50 | 0.1135 | 0.3521 | overdamped | 0.0001 | 0.452 |
| 6 | 0.54 | 0.0371 | 0.1168 | 0.2347 | 0.0001 | 1.36 |
| 7 | 0.61 | 0.0535 | 0.1693 | 0.3404 | 0.0001 | 0.940 |
| 8 | 0.66 | 0.0382 | 0.1199 | 0.2410 | 0.0001 | 1.33 |
| 9 | 0.69 | 0.0290 | 0.0919 | 0.1849 | 0.0001 | 1.73 |
| 10 | 0.74 | 0.0345 | 0.1086 | 0.2183 | 0.0001 | 1.46 |
| 11 | 0.76 | 0.0231 | 0.0733 | 0.1475 | 0.0001 | 2.17 |
| 12 | 0.77 | 0.0501 | 0.1564 | 0.3142 | 0.0001 | 1.02 |
| 13 | 0.80 | 0.0176 | 0.0563 | 0.1133 | 0.0001 | 2.82 |
| 14 | 0.82 | 0.0259 | 0.0829 | 0.1669 | 0.0001 | 1.92 |
| 15 | 0.83 | 0.0451 | 0.1399 | 0.2807 | 0.0001 | 1.14 |
| 16 | 0.86 | 0.0204 | 0.0651 | 0.1311 | 0.0001 | 2.44 |
| 17 | 0.87 | 0.0420 | 0.1315 | 0.2642 | 0.0000 | 1.21 |
| 18 | 0.89 | 0.0209 | 0.0672 | 0.1355 | 0.0001 | 2.36 |
| 19 | 0.90 | 0.0202 | 0.0645 | 0.1299 | 0.0001 | 2.46 |
| 20 | 0.91 | 0.0393 | 0.1249 | 0.2515 | 0.0002 | 1.27 |
| 21 | 0.95 | 0.0254 | 0.0830 | 0.1676 | 0.0001 | 1.92 |
| 22 | 0.96 | 0.0312 | 0.0990 | 0.1993 | 0.0001 | 1.61 |
| 23 | 0.97 | 0.0374 | 0.1180 | 0.2374 | 0.0003 | 1.35 |
| 24 | 0.98 | 0.0237 | 0.0762 | 0.1535 | 0.0001 | 2.09 |
| 25 | 1.02 | 0.0246 | 0.0789 | 0.1590 | 0.0002 | 2.01 |
| 26 | 1.03 | 0.0282 | 0.0912 | 0.1838 | 0.0002 | 1.74 |
| 27 | 1.05 | 0.0430 | 0.1338 | 0.2686 | 0.0001 | 1.19 |
| 28 | 1.08 | 0.0284 | 0.0915 | 0.1844 | 0.0002 | 1.74 |
| 29 | 1.13 | 0.0328 | 0.1050 | 0.2115 | 0.0001 | 1.51 |
| 30 | 1.13 | 0.0293 | 0.0932 | 0.1876 | 0.0002 | 1.70 |
| 31 | 1.14 | 0.0375 | 0.1197 | 0.2409 | 0.0002 | 1.33 |
| 32 | 1.15 | 0.0725 | 0.2245 | 0.4506 | 0.0001 | 0.709 |
| 33 | 1.17 | 0.0901 | 0.2779 | 0.5573 | 0.0005 | 0.572 |
| 34 | 1.21 | 0.0235 | 0.0763 | 0.1540 | 0.0002 | 2.08 |
| 35 | 1.21 | 0.0698 | 0.2195 | 0.4412 | 0.0001 | 0.725 |
| 36 | 1.24 | 0.0332 | 0.1042 | 0.2094 | 0.0003 | 1.52 |
| 37 | 1.24 | 0.0333 | 0.1068 | 0.2151 | 0.0002 | 1.49 |
| 38 | 1.27 | 0.1143 | 0.3520 | 0.7060 | 0.0001 | 0.452 |
| 39 | 1.29 | 0.0571 | 0.1798 | 0.3615 | 0.0001 | 0.884 |
| 40 | 1.32 | 0.0256 | 0.0826 | 0.1664 | 0.0003 | 1.92 |
| 41 | 1.33 | 0.0712 | 0.2209 | 0.4435 | 0.0003 | 0.720 |
| 42 | 1.34 | 0.0349 | 0.1112 | 0.2239 | 0.0003 | 1.43 |
| 43 | 1.36 | 0.0408 | 0.1300 | 0.2616 | 0.0003 | 1.22 |
| 44 | 1.38 | 0.0487 | 0.1540 | 0.3097 | 0.0003 | 1.03 |
| 45 | 1.41 | 0.0751 | 0.2330 | 0.4676 | 0.0003 | 0.682 |
| 46 | 1.43 | 0.0427 | 0.1354 | 0.2725 | 0.0003 | 1.17 |
| 47 | 1.45 | 0.0642 | 0.2008 | 0.4034 | 0.0005 | 0.791 |
| 48 | 1.46 | 0.0674 | 0.2089 | 0.4193 | 0.0002 | 0.761 |
| 49 | 1.49 | 0.0573 | 0.1798 | 0.3613 | 0.0002 | 0.885 |
| 50 | 1.51 | 0.0438 | 0.1368 | 0.2749 | 0.0002 | 1.16 |
| 51 | 1.53 | 0.0713 | 0.2228 | 0.4476 | 0.0004 | 0.713 |
| 52 | 1.58 | 0.0501 | 0.1606 | 0.3235 | 0.0006 | 0.988 |
| 53 | 1.60 | 0.0589 | 0.1845 | 0.3708 | 0.0004 | 0.860 |
| 54 | 1.62 | 0.0548 | 0.1725 | 0.3469 | 0.0003 | 0.921 |
| 55 | 1.66 | 0.1020 | 0.3163 | 0.6349 | 0.0004 | 0.503 |
| 56 | 1.68 | 0.0557 | 0.1765 | 0.3552 | 0.0003 | 0.900 |
| 57 | 1.70 | 0.0902 | 0.2809 | 0.5640 | 0.0001 | 0.566 |
| 58 | 1.72 | 0.0821 | 0.2543 | 0.5105 | 0.0004 | 0.625 |
| 59 | 1.76 | 0.0848 | 0.2655 | 0.5333 | 0.0001 | 0.599 |
| 60 | 1.80 | 0.0768 | 0.2395 | 0.4810 | 0.0008 | 0.662 |
| 61 | 1.81 | 0.0639 | 0.2028 | 0.4081 | 0.0007 | 0.782 |
| 62 | 1.87 | 0.0658 | 0.2070 | 0.4162 | 0.0003 | 0.768 |
| 63 | 1.90 | 0.0869 | 0.2676 | 0.5367 | 0.0002 | 0.594 |
| 64 | 1.94 | 0.1403 | 0.4274 | 0.8564 | 0.0004 | 0.372 |
| 65 | 1.95 | 0.1545 | 0.4700 | 0.9415 | 0.0007 | 0.338 |
| 66 | 1.96 | 0.0971 | 0.2988 | 0.5994 | 0.0008 | 0.531 |
| 67 | 1.99 | 0.0695 | 0.2179 | 0.4379 | 0.0009 | 0.727 |
| 68 | 2.03 | 0.0869 | 0.2713 | 0.5449 | 0.0004 | 0.586 |
| 69 | 2.06 | 0.0745 | 0.2323 | 0.4666 | 0.0008 | 0.683 |
| 70 | 2.08 | 0.0830 | 0.2557 | 0.5130 | 0.0006 | 0.621 |
| 71 | 2.09 | 0.0916 | 0.2884 | 0.5798 | 0.0004 | 0.551 |
| 72 | 2.13 | 0.1122 | 0.3446 | 0.6910 | 0.0006 | 0.461 |
| 73 | 2.13 | 0.1346 | 0.4155 | 0.8336 | 0.0002 | 0.383 |
| 74 | 2.18 | 0.0806 | 0.2525 | 0.5074 | 0.0013 | 0.627 |
| 75 | 2.20 | 0.0938 | 0.2910 | 0.5842 | 0.0011 | 0.545 |
| 76 | 2.23 | 0.0810 | 0.2523 | 0.5067 | 0.0016 | 0.627 |
| 77 | 2.26 | 0.1332 | 0.4116 | 0.8258 | 0.0011 | 0.386 |
| 78 | 2.31 | 0.0817 | 0.2553 | 0.5128 | 0.0006 | 0.622 |
| 79 | 2.35 | 0.0922 | 0.2856 | 0.5731 | 0.0004 | 0.556 |
| 80 | 2.37 | 0.1167 | 0.3635 | 0.7299 | 0.0008 | 0.437 |
| 81 | 2.43 | 0.1502 | 0.4677 | 0.9393 | 0.0014 | 0.339 |
| 82 | 2.46 | 0.1362 | 0.4264 | 0.8567 | 0.0012 | 0.372 |
| 83 | 2.49 | 0.1164 | 0.3634 | 0.7300 | 0.0001 | 0.438 |
| 84 | 2.54 | 0.0706 | 0.2199 | 0.4417 | 0.0014 | 0.719 |
| 85 | 2.56 | 0.1691 | 0.5197 | 1.0422 | 0.0008 | 0.306 |
| 86 | 2.57 | 0.1912 | 0.5883 | 1.1800 | 0.0007 | 0.270 |
| 87 | 2.64 | 0.1156 | 0.3588 | 0.7202 | 0.0019 | 0.441 |
| 88 | 2.67 | 0.1040 | 0.3201 | 0.6421 | 0.0011 | 0.495 |
| 89 | 2.73 | 0.1010 | 0.3110 | 0.6238 | 0.0008 | 0.511 |
| 90 | 2.77 | 0.1208 | 0.3678 | 0.7369 | 0.0014 | 0.431 |
| 91 | 2.82 | 0.1011 | 0.3158 | 0.6345 | 0.0017 | 0.501 |
| 92 | 2.88 | 0.1831 | 0.5654 | 1.1345 | 0.0046 | 0.279 |
| 93 | 2.94 | 0.1586 | 0.4880 | 0.9788 | 0.0018 | 0.325 |
| 94 | 2.97 | 0.1516 | 0.4647 | 0.9316 | 0.0086 | 0.336 |
| 95 | 3.00 | 0.0980 | 0.3079 | 0.6189 | 0.0036 | 0.511 |
| 96 | 3.09 | 0.1280 | 0.3994 | 0.8025 | 0.0034 | 0.395 |
| 97 | 3.15 | 0.1037 | 0.3214 | 0.6452 | 0.0028 | 0.491 |
| 98 | 3.16 | 0.1065 | 0.3325 | 0.6680 | 0.0027 | 0.475 |
| 99 | 3.19 | 0.1265 | 0.3925 | 0.7879 | 0.0043 | 0.401 |
| 100 | 3.20 | 0.1444 | 0.4440 | 0.8906 | 0.0022 | 0.357 |
| 101 | 3.23 | 0.1836 | 0.5702 | 1.1446 | 0.0022 | 0.278 |
| 102 | 3.29 | 0.1312 | 0.4044 | 0.8114 | 0.0097 | 0.384 |
| 103 | 3.35 | 0.1319 | 0.4057 | 0.8137 | 0.0010 | 0.391 |
| 104 | 3.36 | 0.1100 | 0.3377 | 0.6773 | 0.0022 | 0.468 |
| 105 | 3.39 | 0.1443 | 0.4400 | 0.8817 | 0.0011 | 0.361 |
| 106 | 3.44 | 0.1351 | 0.4204 | 0.8442 | 0.0028 | 0.376 |
| 107 | 3.48 | 0.1927 | 0.5883 | 1.1791 | 0.0045 | 0.269 |
| 108 | 3.51 | 0.1525 | 0.4732 | 0.9500 | 0.0000 | 0.336 |
| 109 | 3.55 | 0.2040 | 0.6233 | 1.2494 | 0.0007 | 0.255 |
| 110 | 3.59 | 0.1902 | 0.5739 | 1.1488 | 0.0060 | 0.274 |
| 111 | 3.68 | 0.1599 | 0.4894 | 0.9811 | 0.0007 | 0.325 |
| 112 | 3.74 | 0.2132 | 0.6493 | 1.3011 | 0.0007 | 0.245 |
| 113 | 3.76 | 0.1859 | 0.5635 | 1.1286 | 0.0054 | 0.280 |
| 114 | 3.81 | 0.1499 | 0.4545 | 0.9102 | 0.0015 | 0.349 |
| 115 | 3.85 | 0.2165 | 0.6559 | 1.3136 | 0.0005 | 0.242 |
| 116 | 3.86 | 0.2049 | 0.6177 | 1.2363 | 0.0059 | 0.255 |
| 117 | 3.89 | 0.2023 | 0.6082 | 1.2169 | 0.0007 | 0.261 |
| 118 | 3.94 | 0.1852 | 0.5627 | 1.1272 | 0.0014 | 0.282 |
| 119 | 4.00 | 0.2279 | 0.6814 | 1.3628 | 0.0003 | 0.233 |
| 120 | 4.04 | 0.2290 | 0.6805 | 1.3601 | 0.0019 | 0.233 |
| 121 | 4.06 | 0.2193 | 0.6692 | 1.3411 | 0.0009 | 0.238 |
| 122 | 4.15 | 0.1570 | 0.4746 | 0.9503 | 0.0024 | 0.334 |
| 123 | 4.17 | 0.1958 | 0.5895 | 1.1800 | 0.0002 | 0.270 |
| 124 | 4.23 | 0.1585 | 0.4744 | 0.9490 | 0.0019 | 0.334 |
| 125 | 4.25 | 0.1999 | 0.5998 | 1.2002 | 0.0014 | 0.265 |
| 126 | 4.28 | 0.2407 | 0.7286 | 1.4590 | 0.0037 | 0.217 |
| 127 | 4.31 | 0.1741 | 0.5283 | 1.0583 | 0.0003 | 0.301 |
| 128 | 4.35 | 0.2525 | 0.7707 | 1.5449 | 0.0002 | 0.206 |
| 129 | 4.38 | 0.1894 | 0.5642 | 1.1279 | 0.0046 | 0.280 |
| 130 | 4.43 | 0.1898 | 0.5705 | 1.1417 | 0.0008 | 0.279 |
| 131 | 4.45 | 0.2135 | 0.6469 | 1.2957 | 0.0026 | 0.245 |
| 132 | 4.47 | 0.2180 | 0.6547 | 1.3100 | 0.0010 | 0.243 |
| 133 | 4.48 | 0.2132 | 0.6443 | 1.2902 | 0.0022 | 0.246 |
| 134 | 4.52 | 0.1928 | 0.5792 | 1.1591 | 0.0013 | 0.274 |
| 135 | 4.55 | 0.2196 | 0.6551 | 1.3100 | 0.0032 | 0.242 |
| 136 | 4.63 | 0.1773 | 0.5286 | 1.0569 | 0.0009 | 0.301 |
| 137 | 4.69 | 0.1999 | 0.5864 | 1.1705 | 0.0082 | 0.268 |
| 138 | 4.79 | 0.1663 | 0.4922 | 0.9833 | 0.0007 | 0.323 |
| 139 | 4.80 | 0.2853 | 0.8597 | 1.7207 | 0.0040 | 0.184 |
| 140 | 4.84 | 0.1455 | 0.4309 | 0.8610 | 0.0007 | 0.369 |
| 141 | 4.89 | 0.1892 | 0.5552 | 1.1083 | 0.0018 | 0.286 |
| 142 | 4.90 | 0.2410 | 0.7125 | 1.4232 | 0.0019 | 0.223 |
| 143 | 4.94 | 0.1536 | 0.4534 | 0.9057 | 0.0007 | 0.350 |
| 144 | 4.98 | 0.1527 | 0.4436 | 0.8846 | 0.0045 | 0.355 |
| 145 | 5.00 | 0.1264 | 0.3666 | 0.7308 | 0.0074 | 0.426 |
| 146 | 5.02 | 0.2016 | 0.5909 | 1.1795 | 0.0024 | 0.268 |
| 147 | 5.06 | 0.1078 | 0.3122 | 0.6223 | 0.0667 | 0.420 |
| 148 | 5.08 | 0.1483 | 0.4330 | 0.8639 | 0.0117 | 0.358 |
| 149 | 5.12 | 0.1211 | 0.3521 | 0.7021 | 0.0070 | 0.443 |
| 150 | 5.13 | 0.1983 | 0.5835 | 1.1650 | 0.0031 | 0.271 |
| 151 | 5.18 | 0.1628 | 0.4764 | 0.9507 | 0.0035 | 0.332 |
| 152 | 5.19 | 0.1642 | 0.4747 | 0.9461 | 0.0030 | 0.333 |
| 153 | 5.21 | 0.2210 | 0.6458 | 1.2884 | 0.0007 | 0.246 |
| 154 | 5.24 | 0.2157 | 0.6232 | 1.2420 | 0.0029 | 0.254 |
| 155 | 5.31 | 0.2113 | 0.6032 | 1.2006 | 0.0030 | 0.263 |
| 156 | 5.34 | 0.2078 | 0.6140 | 1.2264 | 0.0023 | 0.258 |
| 157 | 5.40 | 0.2530 | 0.7579 | 1.5163 | 0.0054 | 0.209 |
| 158 | 5.43 | 0.2007 | 0.5720 | 1.1381 | 0.0111 | 0.273 |
| 159 | 5.45 | 0.1473 | 0.4183 | 0.8320 | 0.0006 | 0.380 |
| 160 | 5.47 | 0.2026 | 0.5782 | 1.1508 | 0.0018 | 0.274 |
| 161 | 5.51 | 0.1147 | 0.3236 | 0.6432 | 0.0052 | 0.484 |
| 162 | 5.54 | 0.1701 | 0.4770 | 0.9476 | 0.0080 | 0.328 |
| 163 | 5.59 | 0.2057 | 0.5769 | 1.1460 | 0.0155 | 0.269 |
| 164 | 5.63 | 0.1828 | 0.5153 | 1.0243 | 0.0097 | 0.303 |
| 165 | 5.69 | 0.1271 | 0.3586 | 0.7128 | 0.0304 | 0.409 |
| 166 | 5.70 | 0.1183 | 0.3325 | 0.6607 | 0.0033 | 0.474 |
| 167 | 5.76 | 0.1840 | 0.5105 | 1.0128 | 0.0012 | 0.311 |
| 168 | 5.77 | 0.1467 | 0.4115 | 0.8175 | 0.0264 | 0.363 |
| 169 | 5.79 | 0.1621 | 0.4542 | 0.9022 | 0.0112 | 0.342 |
| 170 | 5.80 | 0.1451 | 0.4053 | 0.8047 | 0.0076 | 0.385 |
| 171 | 5.82 | 0.1589 | 0.4416 | 0.8764 | 0.0009 | 0.360 |
| 172 | 5.85 | 0.1036 | 0.2879 | 0.5712 | 0.0000 | 0.553 |
| 173 | 5.91 | 0.1569 | 0.4356 | 0.8644 | 0.0061 | 0.360 |
| 174 | 5.96 | 0.1719 | 0.4731 | 0.9379 | 0.0940 | 0.281 |
| 175 | 6.02 | 0.1691 | 0.4653 | 0.9222 | 0.0023 | 0.340 |
| 176 | 6.12 | 0.1812 | 0.4987 | 0.9886 | 0.0096 | 0.313 |
| 177 | 6.16 | 0.2003 | 0.5511 | 1.0923 | 0.0171 | 0.280 |
| 178 | 6.27 | 0.1376 | 0.3729 | 0.7379 | 0.1661 | 0.295 |
| 179 | 6.27 | 0.2837 | 0.7823 | 1.5508 | 0.0313 | 0.196 |
| 180 | 6.38 | 0.3222 | 0.8801 | 1.7429 | 0.0000 | 0.181 |
| 181 | 6.47 | 0.1058 | 0.2894 | 0.5731 | 0.0000 | 0.550 |
| 182 | 6.61 | 0.0997 | 0.2662 | 0.5258 | 0.2759 | 0.294 |
| 183 | 6.73 | 0.0372 | 0.1005 | 0.1989 | 0.0921 | 0.826 |
| 184 | 7.24 | 0.0283 | 0.0740 | 0.1459 | the rule fails | none |
| 185 | 7.38 | 0.0329 | 0.0838 | 0.1647 | the rule fails | none |
| 186 | 7.43 | 0.0187 | 0.0478 | 0.0940 | 0.0000 | 3.33 |
| 187 | 7.53 | 0.0277 | 0.0692 | 0.1355 | 0.0437 | 1.41 |
| 188 | 7.58 | 0.0517 | 0.1282 | 0.2510 | 0.0000 | 1.24 |
| 189 | 7.64 | 0.0472 | 0.1168 | 0.2287 | 0.0967 | 0.745 |

Over the whole mesh at 300 K, with the branches numbered by frequency and the means weighted by heat capacity:

| Branch | Mean THz | Heat capacity (kJ/(m³ K)) | Mean speed (km/s) | Mean width (THz) | Particle conductivity (mW/(m K)) |
| --- | --- | --- | --- | --- | --- |
| 1 | 0.37 | 7.9 | 0.699 | 0.0714 | 9.3 |
| 2 | 0.43 | 7.9 | 0.628 | 0.0689 | 9.1 |
| 3 | 0.49 | 7.9 | 0.338 | 0.1538 | 1.9 |
| 4 | 0.53 | 8.0 | 0.208 | 0.1585 | 0.2 |
| 5 | 0.56 | 8.0 | 0.175 | 0.1632 | 0.2 |
| 6 | 0.60 | 8.0 | 0.232 | 0.1102 | 0.5 |
| 7 | 0.63 | 8.0 | 0.229 | 0.1058 | 0.5 |
| 8 | 0.66 | 8.0 | 0.151 | 0.0929 | 0.2 |
| 9 | 0.69 | 8.0 | 0.136 | 0.1121 | 0.1 |
| 10 | 0.71 | 8.0 | 0.153 | 0.0959 | 0.2 |
| 11 | 0.74 | 8.0 | 0.184 | 0.0846 | 0.3 |
| 12 | 0.77 | 8.0 | 0.145 | 0.0877 | 0.2 |
| 13 | 0.79 | 8.0 | 0.145 | 0.0821 | 0.2 |
| 14 | 0.81 | 8.0 | 0.151 | 0.0839 | 0.2 |
| 15 | 0.83 | 8.0 | 0.108 | 0.0873 | 0.1 |
| 16 | 0.85 | 8.0 | 0.120 | 0.0871 | 0.1 |
| 17 | 0.86 | 8.0 | 0.115 | 0.0884 | 0.1 |
| 18 | 0.89 | 8.0 | 0.116 | 0.0870 | 0.1 |
| 19 | 0.90 | 8.0 | 0.111 | 0.0939 | 0.1 |
| 20 | 0.92 | 8.0 | 0.148 | 0.1034 | 0.2 |
| 21 | 0.94 | 8.0 | 0.115 | 0.0986 | 0.1 |
| 22 | 0.96 | 8.0 | 0.118 | 0.1026 | 0.1 |
| 23 | 0.98 | 8.0 | 0.119 | 0.1082 | 0.1 |
| 24 | 1.00 | 8.0 | 0.137 | 0.1142 | 0.1 |
| 25 | 1.02 | 8.0 | 0.143 | 0.1100 | 0.1 |
| 26 | 1.04 | 8.0 | 0.125 | 0.1374 | 0.1 |
| 27 | 1.06 | 8.0 | 0.129 | 0.1430 | 0.1 |
| 28 | 1.08 | 8.0 | 0.122 | 0.1613 | 0.1 |
| 29 | 1.10 | 8.0 | 0.124 | 0.1570 | 0.1 |
| 30 | 1.12 | 8.0 | 0.117 | 0.1265 | 0.1 |
| 31 | 1.14 | 8.0 | 0.120 | 0.1348 | 0.1 |
| 32 | 1.15 | 8.0 | 0.103 | 0.1401 | 0.0 |
| 33 | 1.17 | 8.0 | 0.097 | 0.1504 | 0.0 |
| 34 | 1.19 | 8.0 | 0.111 | 0.1321 | 0.1 |
| 35 | 1.21 | 8.0 | 0.108 | 0.1522 | 0.0 |
| 36 | 1.22 | 8.0 | 0.104 | 0.1514 | 0.0 |
| 37 | 1.24 | 8.0 | 0.103 | 0.1531 | 0.0 |
| 38 | 1.26 | 8.0 | 0.093 | 0.1565 | 0.0 |
| 39 | 1.28 | 8.0 | 0.111 | 0.1840 | 0.0 |
| 40 | 1.31 | 8.0 | 0.125 | 0.2136 | 0.0 |
| 41 | 1.33 | 8.0 | 0.092 | 0.2193 | 0.0 |
| 42 | 1.34 | 8.0 | 0.105 | 0.1914 | 0.0 |
| 43 | 1.36 | 8.0 | 0.114 | 0.1887 | 0.0 |
| 44 | 1.38 | 8.0 | 0.130 | 0.2300 | 0.0 |
| 45 | 1.41 | 8.0 | 0.143 | 0.2305 | 0.1 |
| 46 | 1.43 | 8.0 | 0.114 | 0.2134 | 0.0 |
| 47 | 1.45 | 8.0 | 0.108 | 0.2167 | 0.0 |
| 48 | 1.48 | 8.0 | 0.120 | 0.2115 | 0.0 |
| 49 | 1.50 | 8.0 | 0.132 | 0.1895 | 0.1 |
| 50 | 1.53 | 8.0 | 0.126 | 0.1753 | 0.1 |
| 51 | 1.55 | 8.0 | 0.128 | 0.1816 | 0.0 |
| 52 | 1.58 | 8.0 | 0.114 | 0.1874 | 0.0 |
| 53 | 1.61 | 8.0 | 0.143 | 0.1974 | 0.1 |
| 54 | 1.63 | 8.0 | 0.129 | 0.1822 | 0.1 |
| 55 | 1.66 | 8.0 | 0.118 | 0.1954 | 0.0 |
| 56 | 1.69 | 8.0 | 0.142 | 0.2269 | 0.1 |
| 57 | 1.72 | 8.0 | 0.144 | 0.2342 | 0.1 |
| 58 | 1.74 | 8.0 | 0.153 | 0.2273 | 0.1 |
| 59 | 1.77 | 8.0 | 0.123 | 0.2499 | 0.0 |
| 60 | 1.80 | 8.0 | 0.127 | 0.2558 | 0.0 |
| 61 | 1.83 | 8.0 | 0.165 | 0.2756 | 0.1 |
| 62 | 1.86 | 8.0 | 0.125 | 0.2960 | 0.0 |
| 63 | 1.89 | 8.0 | 0.174 | 0.2958 | 0.1 |
| 64 | 1.92 | 7.9 | 0.127 | 0.2682 | 0.0 |
| 65 | 1.95 | 7.9 | 0.145 | 0.2715 | 0.0 |
| 66 | 1.97 | 7.9 | 0.110 | 0.2691 | 0.0 |
| 67 | 1.99 | 7.9 | 0.111 | 0.2714 | 0.0 |
| 68 | 2.02 | 7.9 | 0.133 | 0.2723 | 0.0 |
| 69 | 2.04 | 7.9 | 0.140 | 0.2695 | 0.0 |
| 70 | 2.07 | 7.9 | 0.132 | 0.2753 | 0.0 |
| 71 | 2.10 | 7.9 | 0.100 | 0.2888 | 0.0 |
| 72 | 2.12 | 7.9 | 0.135 | 0.2948 | 0.0 |
| 73 | 2.15 | 7.9 | 0.097 | 0.3049 | 0.0 |
| 74 | 2.17 | 7.9 | 0.121 | 0.2755 | 0.0 |
| 75 | 2.20 | 7.9 | 0.112 | 0.2937 | 0.0 |
| 76 | 2.23 | 7.9 | 0.114 | 0.3073 | 0.0 |
| 77 | 2.26 | 7.9 | 0.112 | 0.3319 | 0.0 |
| 78 | 2.30 | 7.9 | 0.129 | 0.3251 | 0.0 |
| 79 | 2.33 | 7.9 | 0.117 | 0.3203 | 0.0 |
| 80 | 2.36 | 7.9 | 0.138 | 0.3374 | 0.0 |
| 81 | 2.41 | 7.9 | 0.130 | 0.3786 | 0.0 |
| 82 | 2.44 | 7.9 | 0.096 | 0.3684 | 0.0 |
| 83 | 2.46 | 7.9 | 0.099 | 0.3976 | 0.0 |
| 84 | 2.52 | 7.9 | 0.123 | 0.6341 | 0.0 |
| 85 | 2.55 | 7.9 | 0.137 | 0.4485 | 0.0 |
| 86 | 2.60 | 7.9 | 0.147 | 0.3685 | 0.0 |
| 87 | 2.65 | 7.9 | 0.135 | 0.3517 | 0.0 |
| 88 | 2.68 | 7.9 | 0.113 | 0.3180 | 0.0 |
| 89 | 2.71 | 7.9 | 0.099 | 0.3382 | 0.0 |
| 90 | 2.77 | 7.9 | 0.110 | 0.3343 | 0.0 |
| 91 | 2.81 | 7.9 | 0.098 | 0.3431 | 0.0 |
| 92 | 2.88 | 7.9 | 0.139 | 0.5587 | 0.0 |
| 93 | 2.92 | 7.9 | 0.158 | 0.5138 | 0.0 |
| 94 | 2.97 | 7.9 | 0.096 | 0.4638 | 0.0 |
| 95 | 3.01 | 7.9 | 0.098 | 0.3846 | 0.0 |
| 96 | 3.09 | 7.9 | 0.109 | 0.3639 | 0.0 |
| 97 | 3.13 | 7.8 | 0.082 | 0.3161 | 0.0 |
| 98 | 3.16 | 7.8 | 0.101 | 0.4075 | 0.0 |
| 99 | 3.19 | 7.8 | 0.086 | 0.4229 | 0.0 |
| 100 | 3.23 | 7.8 | 0.111 | 0.4376 | 0.0 |
| 101 | 3.26 | 7.8 | 0.117 | 0.3801 | 0.0 |
| 102 | 3.29 | 7.8 | 0.108 | 0.3987 | 0.0 |
| 103 | 3.34 | 7.8 | 0.087 | 0.4308 | 0.0 |
| 104 | 3.37 | 7.8 | 0.081 | 0.4038 | 0.0 |
| 105 | 3.41 | 7.8 | 0.117 | 0.4352 | 0.0 |
| 106 | 3.45 | 7.8 | 0.099 | 0.5106 | 0.0 |
| 107 | 3.48 | 7.8 | 0.093 | 0.4978 | 0.0 |
| 108 | 3.53 | 7.8 | 0.075 | 0.6005 | 0.0 |
| 109 | 3.57 | 7.8 | 0.085 | 0.5712 | 0.0 |
| 110 | 3.60 | 7.8 | 0.099 | 0.5582 | 0.0 |
| 111 | 3.68 | 7.8 | 0.107 | 0.5250 | 0.0 |
| 112 | 3.73 | 7.8 | 0.091 | 0.5775 | 0.0 |
| 113 | 3.76 | 7.8 | 0.071 | 0.5998 | 0.0 |
| 114 | 3.79 | 7.8 | 0.110 | 0.6270 | 0.0 |
| 115 | 3.83 | 7.8 | 0.111 | 0.6446 | 0.0 |
| 116 | 3.87 | 7.8 | 0.100 | 0.5642 | 0.0 |
| 117 | 3.91 | 7.8 | 0.120 | 0.5263 | 0.0 |
| 118 | 3.95 | 7.8 | 0.083 | 0.5530 | 0.0 |
| 119 | 4.03 | 7.7 | 0.152 | 0.6840 | 0.0 |
| 120 | 4.07 | 7.7 | 0.146 | 0.6235 | 0.0 |
| 121 | 4.10 | 7.7 | 0.150 | 0.6890 | 0.0 |
| 122 | 4.15 | 7.7 | 0.107 | 0.6211 | 0.0 |
| 123 | 4.20 | 7.7 | 0.119 | 0.5291 | 0.0 |
| 124 | 4.24 | 7.7 | 0.122 | 0.5632 | 0.0 |
| 125 | 4.26 | 7.7 | 0.151 | 0.5900 | 0.0 |
| 126 | 4.29 | 7.7 | 0.131 | 0.5923 | 0.0 |
| 127 | 4.33 | 7.7 | 0.133 | 0.6158 | 0.0 |
| 128 | 4.37 | 7.7 | 0.109 | 0.6464 | 0.0 |
| 129 | 4.39 | 7.7 | 0.122 | 0.6432 | 0.0 |
| 130 | 4.42 | 7.7 | 0.101 | 0.6271 | 0.0 |
| 131 | 4.45 | 7.7 | 0.082 | 0.5994 | 0.0 |
| 132 | 4.48 | 7.7 | 0.095 | 0.6030 | 0.0 |
| 133 | 4.51 | 7.7 | 0.124 | 0.6395 | 0.0 |
| 134 | 4.56 | 7.7 | 0.114 | 0.6032 | 0.0 |
| 135 | 4.59 | 7.7 | 0.103 | 0.6584 | 0.0 |
| 136 | 4.64 | 7.7 | 0.116 | 0.5704 | 0.0 |
| 137 | 4.68 | 7.6 | 0.107 | 0.5434 | 0.0 |
| 138 | 4.78 | 7.6 | 0.075 | 0.6226 | 0.0 |
| 139 | 4.81 | 7.6 | 0.098 | 0.6430 | 0.0 |
| 140 | 4.84 | 7.6 | 0.102 | 0.5901 | 0.0 |
| 141 | 4.89 | 7.6 | 0.162 | 0.4773 | 0.0 |
| 142 | 4.92 | 7.6 | 0.117 | 0.4781 | 0.0 |
| 143 | 4.95 | 7.6 | 0.088 | 0.4775 | 0.0 |
| 144 | 4.97 | 7.6 | 0.076 | 0.4740 | 0.0 |
| 145 | 5.00 | 7.6 | 0.104 | 0.4378 | 0.0 |
| 146 | 5.03 | 7.6 | 0.092 | 0.4601 | 0.0 |
| 147 | 5.06 | 7.6 | 0.047 | 0.4150 | 0.0 |
| 148 | 5.08 | 7.6 | 0.060 | 0.4167 | 0.0 |
| 149 | 5.12 | 7.6 | 0.051 | 0.4254 | 0.0 |
| 150 | 5.14 | 7.6 | 0.072 | 0.4420 | 0.0 |
| 151 | 5.16 | 7.6 | 0.079 | 0.4627 | 0.0 |
| 152 | 5.18 | 7.6 | 0.089 | 0.5352 | 0.0 |
| 153 | 5.23 | 7.6 | 0.102 | 0.5572 | 0.0 |
| 154 | 5.26 | 7.6 | 0.110 | 0.6246 | 0.0 |
| 155 | 5.31 | 7.5 | 0.118 | 0.6229 | 0.0 |
| 156 | 5.35 | 7.5 | 0.103 | 0.5856 | 0.0 |
| 157 | 5.41 | 7.5 | 0.081 | 0.7189 | 0.0 |
| 158 | 5.44 | 7.5 | 0.072 | 0.5511 | 0.0 |
| 159 | 5.47 | 7.5 | 0.099 | 0.5084 | 0.0 |
| 160 | 5.50 | 7.5 | 0.075 | 0.5312 | 0.0 |
| 161 | 5.52 | 7.5 | 0.064 | 0.4209 | 0.0 |
| 162 | 5.55 | 7.5 | 0.078 | 0.4848 | 0.0 |
| 163 | 5.59 | 7.5 | 0.074 | 0.5643 | 0.0 |
| 164 | 5.63 | 7.5 | 0.078 | 0.5566 | 0.0 |
| 165 | 5.69 | 7.5 | 0.069 | 0.4331 | 0.0 |
| 166 | 5.72 | 7.5 | 0.088 | 0.3871 | 0.0 |
| 167 | 5.75 | 7.5 | 0.088 | 0.4170 | 0.0 |
| 168 | 5.77 | 7.5 | 0.062 | 0.4218 | 0.0 |
| 169 | 5.79 | 7.5 | 0.076 | 0.4370 | 0.0 |
| 170 | 5.81 | 7.5 | 0.078 | 0.4336 | 0.0 |
| 171 | 5.84 | 7.5 | 0.053 | 0.4840 | 0.0 |
| 172 | 5.89 | 7.4 | 0.111 | 0.3731 | 0.0 |
| 173 | 5.92 | 7.4 | 0.096 | 0.3880 | 0.0 |
| 174 | 5.96 | 7.4 | 0.035 | 0.6099 | 0.0 |
| 175 | 6.04 | 7.4 | 0.085 | 0.4761 | 0.0 |
| 176 | 6.13 | 7.4 | 0.077 | 0.5313 | 0.0 |
| 177 | 6.16 | 7.4 | 0.121 | 0.5190 | 0.0 |
| 178 | 6.27 | 7.4 | 0.075 | 0.5796 | 0.0 |
| 179 | 6.32 | 7.4 | 0.115 | 0.9015 | 0.0 |
| 180 | 6.37 | 7.4 | 0.041 | 0.9627 | 0.0 |
| 181 | 6.51 | 7.3 | 0.121 | 0.3612 | 0.0 |
| 182 | 6.64 | 7.3 | 0.178 | 0.4188 | 0.0 |
| 183 | 6.74 | 7.3 | 0.049 | 0.1926 | 0.0 |
| 184 | 7.24 | 7.2 | 0.016 | the rule fails | 0.0 |
| 185 | 7.38 | 7.1 | 0.020 | the rule fails | 0.0 |
| 186 | 7.45 | 7.1 | 0.069 | 0.2207 | 0.0 |
| 187 | 7.53 | 7.1 | 0.045 | 0.2109 | 0.0 |
| 188 | 7.59 | 7.1 | 0.040 | 0.4052 | 0.0 |
| 189 | 7.65 | 7.1 | 0.027 | 0.9786 | 0.0 |

The heat capacity comes to 1.47 MJ/(m³ K), and the last column to 0.0276 W/(m K). The mean mode moves at 0.12 km/s and has a width of 0.37 THz, against a mean spacing between branches of 7.66/189 = 0.041 THz. Weighted by the particle conductivity, the median speed is 1.00 km/s, the median lifetime 5.2 ps and the median mean free path 5.6 nm.

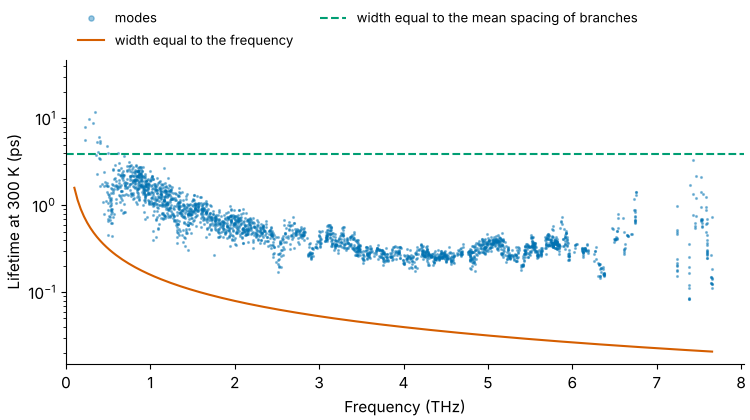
The lifetimes at 300 K of 2,500 modes of S6, picked at random from the mesh's distinct wave vectors. Modes below the dashed line overlap their neighbours, as do some above it where branches crowd. Below the solid line a mode would hardly oscillate, and none of those drawn lies there. The short lifetimes in flat branches from 7.2 THz up are probably artefacts of the rule for isotopes, which fails there.

#### The conductivity

Conductivities are in W/(m K). x, y and z are the Cartesian axes in which the conventional cell's unit vectors are a = (1.000, −0.003, −0.003), b = (−0.357, 0.934, 0.002), c = (−0.267, −0.394, 0.880).

| T (K) | xx | yy | zz | yz | xz | xy | Mean as particles | Mean between branches | Mean in total | Width ÷ frequency, capped at 100%, mean by heat capacity |
| --- | --- | --- | --- | --- | --- | --- | --- | --- | --- | --- |
| 50 | 0.299 | 0.264 | 0.278 | −0.020 | 0.011 | −0.021 | 0.191 | 0.089 | 0.280 | 2.1% |
| 100 | 0.239 | 0.227 | 0.220 | −0.012 | 0.009 | −0.011 | 0.086 | 0.142 | 0.228 | 4.2% |
| 150 | 0.230 | 0.220 | 0.212 | −0.011 | 0.009 | −0.007 | 0.056 | 0.165 | 0.221 | 6.3% |
| 200 | 0.229 | 0.217 | 0.211 | −0.011 | 0.009 | −0.004 | 0.042 | 0.177 | 0.219 | 8.4% |
| 300 | 0.232 | 0.215 | 0.213 | −0.012 | 0.008 | 0.001 | 0.028 | 0.192 | 0.220 | 12.5% |
| 400 | 0.237 | 0.215 | 0.217 | −0.013 | 0.008 | 0.004 | 0.021 | 0.202 | 0.223 | 16.6% |
| 500 | 0.242 | 0.216 | 0.222 | −0.014 | 0.008 | 0.006 | 0.017 | 0.210 | 0.227 | 20.7% |
| 600 | 0.247 | 0.217 | 0.226 | −0.015 | 0.007 | 0.008 | 0.014 | 0.216 | 0.230 | 24.9% |
| 750 | 0.253 | 0.218 | 0.233 | −0.017 | 0.007 | 0.011 | 0.011 | 0.223 | 0.234 | 31.0% |
| 900 | 0.258 | 0.219 | 0.238 | −0.019 | 0.006 | 0.012 | 0.009 | 0.229 | 0.238 | 37.0% |

At 300 K the principal values are 0.201, 0.223 and 0.236, and the terms between branches give 87% of the mean. From 300 to 600 K the mean goes as T to the power 0.06, where particles with a classical heat capacity would give −1. The value at 50 K hangs on few modes, and is the least sure.

With the heat capacity C, the mean conductivity gives the diffusivity κ/C, which sets how fast a change of temperature spreads, and the effusivity √(κC), which sets how much heat a surface takes up.

| T (K) | κ (W/(m K)) | C (MJ/(m³ K)) | Diffusivity (mm²/s) | Effusivity (W √s/(m² K)) |
| --- | --- | --- | --- | --- |
| 100 | 0.228 | 1.20 | 0.190 | 520 |
| 300 | 0.220 | 1.47 | 0.150 | 570 |
| 600 | 0.230 | 1.50 | 0.153 | 590 |

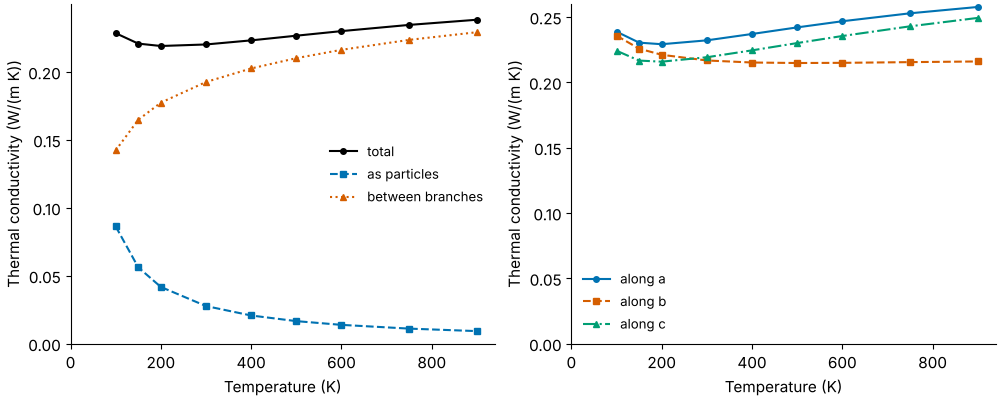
The lattice's thermal conductivity of S6, from the first run (on a mesh, with Lorentzian lines), as the mean over directions with its two parts (left), and in total along the conventional cell's axes (right).

#### Which phonons carry it

| Frequency (THz) | Particle conductivity at 300 K (mW/(m K)) |
| --- | --- |
| 0.00 to 0.38 | 14.5 |
| 0.38 to 0.77 | 8.0 |
| 0.77 to 1.15 | 1.9 |
| 1.15 to 1.53 | 0.8 |
| 1.53 to 1.91 | 0.6 |
| 1.91 to 2.30 | 0.4 |
| 2.30 to 2.68 | 0.2 |
| 2.68 to 3.06 | 0.1 |
| 3.06 to 3.45 | 0.1 |
| 3.45 to 3.83 | 0.1 |
| 3.83 to 4.21 | 0.1 |
| 4.21 to 4.59 | 0.1 |
| 4.59 to 4.98 | 0.1 |
| 4.98 to 5.36 | 0.1 |
| 5.36 to 5.74 | 0.1 |
| 5.74 to 6.13 | 0.1 |
| 6.13 to 6.51 | 0.0 |
| 6.51 to 6.89 | 0.1 |
| 6.89 to 7.28 | 0.0 |
| 7.28 to 7.66 | 0.0 |

| Mean free path up to (nm) | Share of the particle conductivity |
| --- | --- |
| 0.030 | 0.5% |
| 0.060 | 3.0% |
| 0.12 | 7.1% |
| 0.24 | 13.5% |
| 0.48 | 19.8% |
| 0.96 | 24.2% |
| 1.9 | 30.1% |
| 3.9 | 39.3% |
| 7.7 | 60.9% |
| 15 | 93.9% |

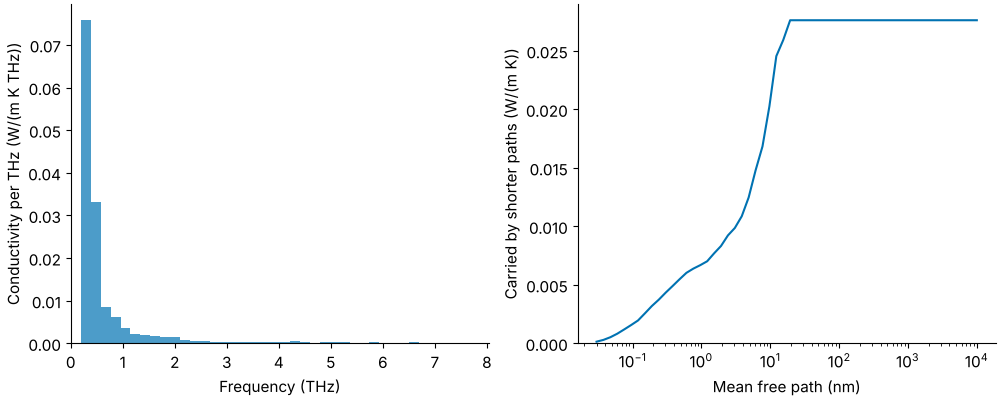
Which phonons of S6 carry the particle part of the conductivity at 300 K, by frequency (left) and accumulated over mean free path (right). Half of it comes from under 0.4 THz, and half from paths shorter than 5.6 nm.

Walls a distance L apart add a rate of about v/L to each mode. This is the mean conductivity with them, taking the terms between branches as unchanged, beside that of an isotopically pure crystal.

| T (K) | Large crystal | L = 10 nm | L = 30 nm | L = 100 nm | L = 1,000 nm | No isotopes |
| --- | --- | --- | --- | --- | --- | --- |
| 100 | 0.228 | 0.182 | 0.199 | 0.215 | 0.227 | 0.229 |
| 300 | 0.220 | 0.211 | 0.216 | 0.219 | 0.220 | 0.220 |
| 600 | 0.230 | 0.227 | 0.229 | 0.230 | 0.230 | 0.230 |

#### Convergence

At 300 K, as means over directions in W/(m K):

| Run | Wave vectors | Range of the constants (Å) | As particles | Between branches | Total |
| --- | --- | --- | --- | --- | --- |
| Main | 64 | 6.62 | 0.028 | 0.192 | 0.220 |
| Coarser mesh | 27 | 6.62 | 0.022 | 0.191 | 0.213 |
| Coarser mesh and shorter range | 27 | 5.43 | 0.020 | 0.191 | 0.212 |

The bar below also uses the test against r²SCAN+rVV10 that was made for the thermal expansion, in which the potential's harmonic forces were 1.03 times DFT's, and its anharmonic ones 1.01 times.

The runs' differences give an error bar on the mean at 300 K. Where the finer mesh gives more, what a mesh misses is taken to go as its spacing. The particle part goes as the harmonic constants to the power 3.5, over the square of the cubic ones, and the coherence roughly as the root of the harmonic ones. Scaling each set to match DFT's forces gives the last two rows.

| Source | Arithmetic | Change (W/(m K)) |
| --- | --- | --- |
| Mesh, carried on to an endless one | (0.220 − 0.213)/(∛(64/27) − 1) | 0.021 |
| Range of the constants | 0.212 − 0.213 | −0.001 |
| The potential against DFT, in the particle part | 0.028 × (1.01²/1.03^3.5 − 1) | −0.002 |
| The potential against DFT, in the coherence | 0.192 × (1/√1.03 − 1) | −0.003 |

The root of the sum of their squares is 0.021 W/(m K).

A finite mesh misses the longest sound waves, and relaxation times treat collisions that keep the crystal momentum as if they resisted the flow. Both tend to make the value too low, and leaving out four-phonon scattering and defects makes it too high.

### The polymorph's values

At 300 K the mean is 0.220 ± 0.021 W/(m K). That bar is the mean's alone, and covers the mesh and the range of the third-order constants, and the potential's difference from DFT. It doesn't cover the harmonic supercell's size, four-phonon scattering, the shift of frequencies with temperature or defects, which may matter more.

At 300 K S6 conducts 0.232, 0.217 and 0.219 W/(m K) along its conventional axes a, b and c. Half of its particle part comes from mean free paths under 5.6 nm, and grains of 30 nm would bring the mean down to 0.216 W/(m K).

In S6 the modes' widths at 300 K average 12% of their frequencies, counting none as over 100%, and modes wider than their frequency hold 0.0% of the heat capacity. The theory takes the widths to be small, so the value is far rougher than its bar. For these phonons DFT's structure of S6 was relaxed afresh in the learned potential, which changed it by 1.3% in volume and up to 0.82 Å in an atom's place. The phonons are those of the result, which can differ from the search's structure too. In S6 52% of the rms force at 300 K isn't harmonic, so its values at that temperature and above are rough. For Cu in S6 56% of the rms force isn't harmonic at 100 K, so that element's motion is rough from there. No separate long-range electric term is added to the phonons, so the splitting of longitudinal from transverse optical modes is missing at Γ and rough near it. The values are for a perfect crystal, and assume that the phase survives at each temperature.

The terms between branches here have Lorentzian lines, which overstate the pairs of modes that lie far apart in frequency. A rough test took the modes as damped oscillators instead, with 16 wave vectors, a small supercell and the widths found before. At 300 K it lowers the mean conductivity of S6 by 11%, or 13% in the worst direction. So the values with Lorentzians are probably too high by about that much, which their bars don't cover.

## Inelastic neutron scattering of polymorph S6

The phonons here are calculated in the learned interatomic potential that was used for the structure search.

A neutron that creates a phonon loses that phonon's energy, so the scattering at each momentum transfer Q maps the spectrum. For one mode of angular frequency ω and eigenvector e, the strength is |Σ b·exp(−Q·U·Q/2)·(Q·e)/√m|²·(n + 1)·ħ/(2ω). Σ runs over the primitive cell's N atoms, b is the natural element's coherent scattering length in pymatgen's table, U the atom's mean square displacement, m its mass and n the mode's occupation. The dynamical matrix is taken at Q with the atoms' positions in its phases, so e already holds the phase factor through which the atoms interfere. S(Q, E) is the sum of the strengths in an energy bin, averaged over the directions of Q, and divided by N and by the bin's width. Modes under 0.1 THz are left out.

### Polymorph S6

The phonons are the learned potential's, from a supercell of 252 atoms. In each of 40 shells of Q, 0.25 1/Å thick, 100 vectors were drawn at random. The table gives S(Q, E) in thousandths of fm² per meV and atom, averaged over ranges of Q in 1/Å. Empty rows are skipped. Below the optical modes the scattering comes from few of the vectors, and is the least sure. Warming fills the low modes, but its thermal factor also weakens every one-phonon line, so the warm spectrum can lie under the cold one at high energies.

| Energy (meV) | 20 K, Q 0 to 2 | 20 K, Q 2 to 4 | 20 K, Q 4 to 6 | 20 K, Q 6 to 8 | 20 K, Q 8 to 10 | 300 K, Q 2 to 10 |
| --- | --- | --- | --- | --- | --- | --- |
| 0.0 to 0.8 | 6.0 | 37.5 | 69.4 | 159.7 | 141.8 | 323.3 |
| 0.8 to 1.6 | 17.0 | 94.0 | 207.8 | 411.0 | 610.6 | 775.1 |
| 1.6 to 2.5 | 31.3 | 282.9 | 655.3 | 1142.3 | 1635.2 | 1446.0 |
| 2.5 to 3.3 | 28.4 | 272.9 | 677.7 | 1177.6 | 1722.2 | 1367.0 |
| 3.3 to 4.1 | 27.4 | 288.3 | 693.9 | 1196.6 | 1749.3 | 1283.7 |
| 4.1 to 4.9 | 18.1 | 216.3 | 501.5 | 879.1 | 1254.1 | 863.6 |
| 4.9 to 5.8 | 13.6 | 169.4 | 409.1 | 681.6 | 1004.1 | 639.2 |
| 5.8 to 6.6 | 9.0 | 116.3 | 271.2 | 465.9 | 678.7 | 397.9 |
| 6.6 to 7.4 | 7.3 | 85.6 | 208.0 | 359.4 | 521.3 | 280.1 |
| 7.4 to 8.2 | 6.7 | 77.2 | 185.1 | 321.3 | 452.8 | 233.9 |
| 8.2 to 9.1 | 6.9 | 70.4 | 170.3 | 302.0 | 425.6 | 213.7 |
| 9.1 to 9.9 | 5.7 | 49.4 | 119.5 | 217.3 | 313.4 | 145.7 |
| 9.9 to 10.7 | 4.8 | 38.0 | 97.6 | 175.6 | 248.0 | 109.2 |
| 10.7 to 11.5 | 3.9 | 32.0 | 77.4 | 141.5 | 203.8 | 85.9 |
| 11.5 to 12.4 | 3.7 | 24.6 | 60.5 | 113.2 | 164.9 | 64.6 |
| 12.4 to 13.2 | 3.3 | 24.0 | 59.9 | 107.3 | 159.7 | 61.5 |
| 13.2 to 14.0 | 4.5 | 29.2 | 75.2 | 131.9 | 194.7 | 74.3 |
| 14.0 to 14.8 | 4.8 | 27.0 | 69.9 | 120.6 | 178.7 | 62.4 |
| 14.8 to 15.6 | 3.5 | 18.6 | 48.7 | 83.4 | 115.2 | 38.7 |
| 15.6 to 16.5 | 4.4 | 22.0 | 55.5 | 94.7 | 140.5 | 43.0 |
| 16.5 to 17.3 | 3.0 | 17.9 | 44.7 | 81.5 | 112.6 | 34.6 |
| 17.3 to 18.1 | 4.7 | 24.3 | 61.7 | 114.2 | 157.8 | 46.0 |
| 18.1 to 18.9 | 4.6 | 23.9 | 63.8 | 107.7 | 150.3 | 43.8 |
| 18.9 to 19.8 | 2.3 | 11.6 | 30.2 | 50.6 | 74.4 | 21.7 |
| 19.8 to 20.6 | 4.4 | 23.1 | 58.1 | 98.0 | 138.9 | 40.5 |
| 20.6 to 21.4 | 4.7 | 23.7 | 66.0 | 111.1 | 159.4 | 44.6 |
| 21.4 to 22.2 | 3.5 | 15.6 | 43.4 | 72.7 | 101.7 | 26.9 |
| 22.2 to 23.1 | 4.3 | 19.4 | 52.4 | 89.0 | 127.5 | 32.6 |
| 23.1 to 23.9 | 4.4 | 18.0 | 48.4 | 86.3 | 122.2 | 28.7 |
| 23.9 to 24.7 | 4.5 | 18.0 | 50.0 | 90.0 | 122.8 | 28.2 |
| 24.7 to 25.5 | 1.9 | 7.3 | 21.7 | 37.2 | 51.3 | 11.6 |
| 25.5 to 26.3 | 2.0 | 7.5 | 22.4 | 37.7 | 55.8 | 12.4 |
| 26.3 to 27.2 | 1.0 | 4.2 | 11.2 | 19.3 | 27.2 | 6.8 |
| 27.2 to 28.0 | 1.2 | 5.2 | 14.1 | 24.8 | 35.4 | 9.2 |
| 29.6 to 30.5 | 0.6 | 2.3 | 6.4 | 13.2 | 18.8 | 3.2 |
| 30.5 to 31.3 | 1.4 | 4.9 | 14.6 | 29.6 | 39.2 | 10.2 |
| 31.3 to 32.1 | 0.9 | 2.8 | 8.9 | 18.1 | 27.5 | 6.0 |

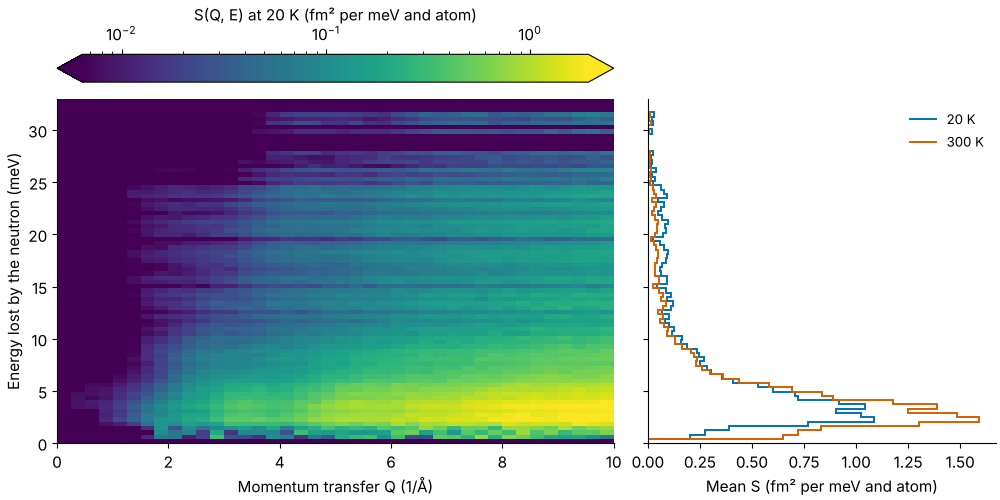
The coherent one-phonon scattering by a powder of S6 at 20 K (left, on a logarithmic scale), and its mean over Q from 2 to 10 1/Å at two temperatures (right). The speckle comes from sampling 100 vectors in each shell of Q.

These are the peaks of the mean spectrum at 20 K. A peak is a bin, 0.41 meV wide, that stands over three combined standard errors above the dip between it and any higher one. The search starts after the first bin that lies wholly above 0.1 THz, and at most the ten highest are listed.

| Energy (meV) | THz | S (fm² per meV and atom) | Standard error of S over ten batches of directions |
| --- | --- | --- | --- |
| 2.3 | 0.55 | 1.0883 | ±0.0188 |
| 3.5 | 0.85 | 1.0445 | ±0.0100 |
| 8.0 | 1.94 | 0.2699 | ±0.0031 |
| 10.9 | 2.64 | 0.1252 | ±0.0011 |
| 12.1 | 2.94 | 0.1006 | ±0.0016 |
| 13.4 | 3.24 | 0.1223 | ±0.0013 |
| 14.2 | 3.43 | 0.1107 | ±0.0017 |
| 15.8 | 3.83 | 0.0922 | ±0.0013 |
| 18.3 | 4.43 | 0.0955 | ±0.0016 |
| 21.2 | 5.13 | 0.0974 | ±0.0012 |

### Limits

As a test, six supercells were drawn from the harmonic phonons' own distribution of displacements, with zero-point motion. This is the rms force that the harmonic constants miss in them, as a share of the whole, at the first of 100, 300 and 600 K where it passes 40%. A large share need not shift an element's mean frequency much.

| T (K) | All atoms of S6 | Na | Ca | Cu | Br | Pd | Hg |
| --- | --- | --- | --- | --- | --- | --- | --- |
| 100 | 36% | 27% | 26% | 56% | 35% | 15% | 26% |
| 300 | 52% | 43% | 34% | 66% | 50% | 22% | 63% |

The bars cover the sampling alone. Incoherent scattering, absorption, scattering by several phonons and the modes' widths are left out, as is which Q and E an instrument can reach. For these phonons DFT's structure of S6 was relaxed afresh in the learned potential, which changed it by 1.3% in volume and up to 0.82 Å in an atom's place. The phonons are those of the result, which can differ from the search's structure too. In S6 52% of the rms force at 300 K isn't harmonic, so its values at that temperature and above are rough. For Cu in S6 56% of the rms force isn't harmonic at 100 K, so that element's motion is rough from there. No separate long-range electric term is added to the phonons, so the splitting of longitudinal from transverse optical modes is missing at Γ and rough near it. Neutrons are strongly absorbed by natural Hg, and that absorption is left out.

## Powder patterns and thermal motion of polymorph S6

DFT here is VASP in r²SCAN+rVV10.

The phonons here are calculated in the learned interatomic potential that was used for the structure search.

A powder pattern is how a laboratory would recognise the phase. The lines' places follow from the cell by Bragg's law, λ = 2d sin θ, and their strengths from the structure factor F = Σ f·exp(−2π² g·U·g)·exp(2πi g·r), summed over the atoms. Here g is the reciprocal vector of length 1/d, r an atom's place, U its tensor of mean square displacements, and f its scattering strength. For X-rays f starts at the atomic number and falls with sin θ/λ, and for neutrons it's a fixed length, which doesn't grow with the atomic number. Both come from standard tables for neutral, natural atoms. The wavelength is set to λ = 1.5406 Å (copper Kα₁) throughout.

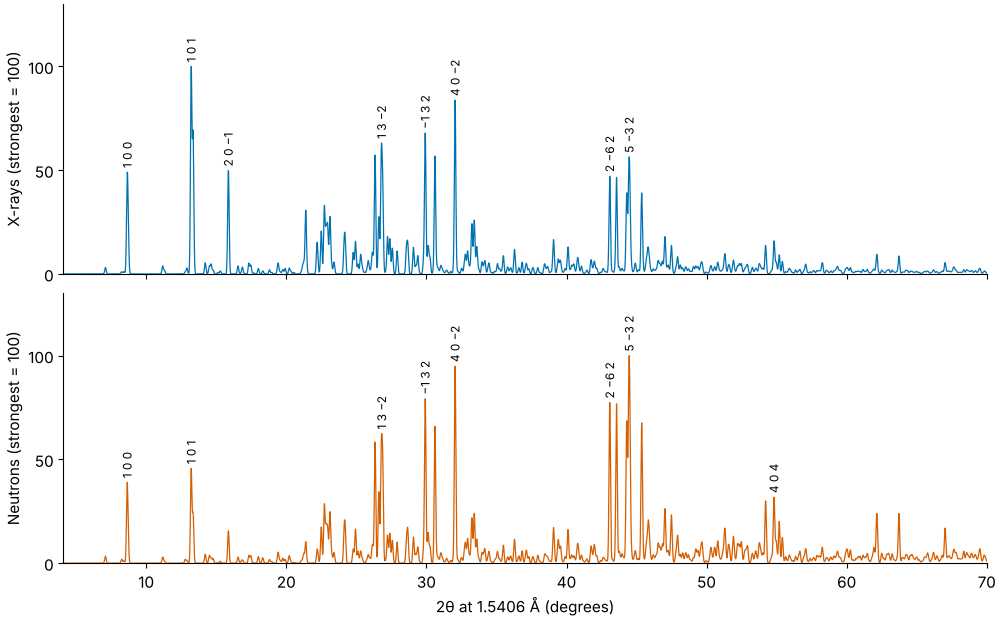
The calculated powder pattern of S6, for X-rays (top) and neutrons (bottom). Lines are given a full width of 0.12°, and some strong peaks are labelled, in the conventional cell of S6, by the reflection that adds the most at their top.

### Polymorph S6

DFT's static cell, in P1, has a = 11.889, b = 12.407 and c = 14.021 Å, with α = 106.1°, β = 105.2° and γ = 110.8°. The thermal strain comes from the learned potential's phonons in twelve strained cells. To first order it is the elastic compliance times Σ E·γ/V, where E is a mode's energy with its zero-point part, γ its Grüneisen tensor and V the volume. At 300 K that gives 0.88%, 1.48% and 0.72% along a, b and c. The cell then has a = 11.994, b = 12.591 and c = 14.121 Å, with α = 105.7°, β = 105.1° and γ = 111.5°, which is 2.9% larger in volume. The fractional coordinates are left as DFT's.

#### Thermal motion

An atom of mass m has U = Σ E·e·e*/(m·ω²), averaged over the mesh's wave vectors and summed over the branches, where E is a mode's energy with its zero-point part and e the atom's part of its eigenvector. These come from the learned potential's harmonic phonons, on a mesh of 8×6×6. A finite mesh misses a little of the longest waves' motion. At 300 K the distinct sites have the following, in Å², with B = 8π²U for the mean.

| Element and Wyckoff letter | x | y | z | Least U | Middle | Greatest | Mean U | B |
| --- | --- | --- | --- | --- | --- | --- | --- | --- |
| Na a | 0.8801 | 0.0745 | 0.8606 | 0.0261 | 0.0353 | 0.0543 | 0.0386 | 3.05 |
| Na a | 0.8717 | 0.4023 | 0.8603 | 0.0265 | 0.0354 | 0.0511 | 0.0377 | 2.98 |
| Na a | 0.7237 | 0.5758 | 0.5170 | 0.0290 | 0.0331 | 0.0394 | 0.0338 | 2.67 |
| Na a | 0.3818 | 0.5572 | 0.8425 | 0.0234 | 0.0429 | 0.0511 | 0.0391 | 3.09 |
| Na a | 0.7216 | 0.9049 | 0.5123 | 0.0247 | 0.0339 | 0.0419 | 0.0335 | 2.64 |
| Na a | 0.7153 | 0.2294 | 0.5098 | 0.0264 | 0.0331 | 0.0460 | 0.0352 | 2.78 |
| Na a | 0.8878 | 0.7348 | 0.8487 | 0.0251 | 0.0327 | 0.0483 | 0.0354 | 2.79 |
| Na a | 0.5654 | 0.0733 | 0.1765 | 0.0285 | 0.0329 | 0.0387 | 0.0334 | 2.63 |
| Na a | 0.5683 | 0.4174 | 0.1740 | 0.0293 | 0.0320 | 0.0436 | 0.0350 | 2.76 |
| Ca a | 0.5603 | 0.7379 | 0.1872 | 0.0204 | 0.0208 | 0.0306 | 0.0239 | 1.89 |
| Cu a | 0.2289 | 0.7996 | 0.6951 | 0.0297 | 0.0332 | 0.0686 | 0.0438 | 3.46 |
| Cu a | 0.5652 | 0.1924 | 0.8886 | 0.0286 | 0.0412 | 0.1468 | 0.0722 | 5.70 |
| Cu a | 0.1967 | 0.1215 | 0.6774 | 0.0306 | 0.0469 | 0.0559 | 0.0444 | 3.51 |
| Cu a | 0.4356 | 0.3099 | 0.3301 | 0.0288 | 0.0502 | 0.0689 | 0.0493 | 3.90 |
| Cu a | 0.1906 | 0.7841 | 0.1839 | 0.0324 | 0.0427 | 0.1285 | 0.0679 | 5.36 |
| Cu a | 0.3378 | 0.5713 | 0.4883 | 0.0281 | 0.0407 | 0.2546 | 0.1078 | 8.51 |
| Cu a | 0.1820 | 0.4592 | 0.1920 | 0.0344 | 0.0446 | 0.0548 | 0.0446 | 3.52 |
| Cu a | 0.1799 | 0.3778 | 0.9451 | 0.0299 | 0.0466 | 0.0794 | 0.0520 | 4.10 |
| Cu a | 0.1997 | 0.1170 | 0.1849 | 0.0342 | 0.0387 | 0.0514 | 0.0414 | 3.27 |
| Br a | 0.9872 | 0.9864 | 0.0173 | 0.0235 | 0.0286 | 0.0315 | 0.0279 | 2.20 |
| Br a | 0.7686 | 0.1461 | 0.6869 | 0.0191 | 0.0254 | 0.0303 | 0.0249 | 1.97 |
| Br a | 0.4700 | 0.7901 | 0.5255 | 0.0217 | 0.0260 | 0.0375 | 0.0284 | 2.24 |
| Br a | 0.9859 | 0.9811 | 0.5264 | 0.0220 | 0.0322 | 0.0856 | 0.0466 | 3.68 |
| Br a | 0.0090 | 0.3344 | 0.0132 | 0.0239 | 0.0304 | 0.0337 | 0.0293 | 2.32 |
| Br a | 0.7795 | 0.4760 | 0.6818 | 0.0212 | 0.0234 | 0.0293 | 0.0247 | 1.95 |
| Br a | 0.4655 | 0.1243 | 0.5298 | 0.0227 | 0.0256 | 0.0324 | 0.0269 | 2.12 |
| Br a | 0.9846 | 0.3265 | 0.5347 | 0.0285 | 0.0330 | 0.0680 | 0.0432 | 3.41 |
| Br a | 0.9829 | 0.6638 | 0.0238 | 0.0260 | 0.0344 | 0.0365 | 0.0323 | 2.55 |
| Br a | 0.7778 | 0.8189 | 0.6849 | 0.0191 | 0.0240 | 0.0292 | 0.0241 | 1.90 |
| Br a | 0.4548 | 0.4479 | 0.4977 | 0.0241 | 0.0293 | 0.0430 | 0.0321 | 2.54 |
| Br a | 0.0015 | 0.6725 | 0.5495 | 0.0214 | 0.0285 | 0.0746 | 0.0415 | 3.28 |
| Br a | 0.3239 | 0.6583 | 0.6772 | 0.0170 | 0.0248 | 0.0362 | 0.0260 | 2.05 |
| Br a | 0.1437 | 0.8150 | 0.3486 | 0.0270 | 0.0361 | 0.0455 | 0.0362 | 2.86 |
| Br a | 0.8111 | 0.4634 | 0.1546 | 0.0250 | 0.0353 | 0.0748 | 0.0450 | 3.56 |
| Br a | 0.3185 | 0.6728 | 0.2204 | 0.0237 | 0.0264 | 0.0533 | 0.0345 | 2.72 |
| Br a | 0.3206 | 0.0031 | 0.6888 | 0.0162 | 0.0257 | 0.0364 | 0.0261 | 2.06 |
| Br a | 0.1375 | 0.1485 | 0.3406 | 0.0277 | 0.0309 | 0.0391 | 0.0326 | 2.57 |
| Br a | 0.7871 | 0.7890 | 0.1394 | 0.0285 | 0.0311 | 0.0668 | 0.0421 | 3.33 |
| Br a | 0.3205 | 0.9990 | 0.2062 | 0.0250 | 0.0265 | 0.0635 | 0.0384 | 3.03 |
| Br a | 0.2941 | 0.3194 | 0.6666 | 0.0218 | 0.0286 | 0.0403 | 0.0302 | 2.39 |
| Br a | 0.1269 | 0.4687 | 0.3460 | 0.0228 | 0.0303 | 0.0339 | 0.0290 | 2.29 |
| Br a | 0.8000 | 0.1284 | 0.1392 | 0.0294 | 0.0374 | 0.0725 | 0.0465 | 3.67 |
| Br a | 0.3004 | 0.3269 | 0.1831 | 0.0204 | 0.0257 | 0.0289 | 0.0250 | 1.97 |
| Br a | 0.6446 | 0.3216 | 0.3451 | 0.0227 | 0.0260 | 0.0395 | 0.0294 | 2.32 |
| Br a | 0.4202 | 0.4842 | 0.0190 | 0.0209 | 0.0247 | 0.0291 | 0.0249 | 1.97 |
| Br a | 0.1312 | 0.1546 | 0.8307 | 0.0238 | 0.0286 | 0.0364 | 0.0296 | 2.34 |
| Br a | 0.6344 | 0.3913 | 0.8865 | 0.0269 | 0.0339 | 0.0434 | 0.0347 | 2.74 |
| Br a | 0.6635 | 0.6598 | 0.3474 | 0.0201 | 0.0245 | 0.0576 | 0.0340 | 2.69 |
| Br a | 0.4591 | 0.8126 | 0.0149 | 0.0229 | 0.0249 | 0.0286 | 0.0255 | 2.01 |
| Br a | 0.1188 | 0.4849 | 0.8278 | 0.0244 | 0.0289 | 0.0303 | 0.0279 | 2.20 |
| Br a | 0.6248 | 0.6778 | 0.8299 | 0.0217 | 0.0220 | 0.0794 | 0.0410 | 3.24 |
| Br a | 0.6605 | 0.9900 | 0.3433 | 0.0195 | 0.0237 | 0.0517 | 0.0317 | 2.50 |
| Br a | 0.4656 | 0.1617 | 0.0174 | 0.0216 | 0.0249 | 0.0327 | 0.0264 | 2.08 |
| Br a | 0.1491 | 0.8220 | 0.8408 | 0.0216 | 0.0283 | 0.0330 | 0.0276 | 2.18 |
| Br a | 0.6152 | 0.0210 | 0.8455 | 0.0226 | 0.0267 | 0.0419 | 0.0304 | 2.40 |
| Pd a | 0.5424 | 0.0715 | 0.6850 | 0.0177 | 0.0207 | 0.0221 | 0.0202 | 1.59 |
| Pd a | 0.5520 | 0.7425 | 0.6832 | 0.0175 | 0.0201 | 0.0245 | 0.0207 | 1.63 |
| Hg a | 0.5320 | 0.3691 | 0.6749 | 0.0213 | 0.0413 | 0.0447 | 0.0358 | 2.82 |
| Hg a | 0.9775 | 0.9223 | 0.3280 | 0.0344 | 0.0462 | 0.0580 | 0.0462 | 3.65 |
| Hg a | 0.9234 | 0.2265 | 0.3378 | 0.0321 | 0.0410 | 0.0538 | 0.0423 | 3.34 |
| Hg a | 0.9561 | 0.5937 | 0.3498 | 0.0260 | 0.0537 | 0.0627 | 0.0475 | 3.75 |
| Hg a | 0.2127 | 0.7132 | 0.9978 | 0.0230 | 0.0437 | 0.0730 | 0.0466 | 3.68 |
| Hg a | 0.2145 | 0.0695 | 0.9877 | 0.0258 | 0.0433 | 0.0701 | 0.0464 | 3.67 |

| T (K) | Mean U of Na | Mean U of Ca | Mean U of Cu | Mean U of Br | Mean U of Pd | Mean U of Hg |
| --- | --- | --- | --- | --- | --- | --- |
| 0 | 0.0062 | 0.0033 | 0.0047 | 0.0031 | 0.0019 | 0.0025 |
| 100 | 0.0134 | 0.0088 | 0.0199 | 0.0111 | 0.0071 | 0.0149 |
| 200 | 0.0243 | 0.0162 | 0.0389 | 0.0216 | 0.0137 | 0.0295 |
| 300 | 0.0357 | 0.0239 | 0.0582 | 0.0321 | 0.0204 | 0.0441 |
| 400 | 0.0473 | 0.0317 | 0.0774 | 0.0427 | 0.0272 | 0.0588 |
| 600 | 0.0706 | 0.0473 | 0.1160 | 0.0640 | 0.0407 | 0.0881 |
| 900 | 0.1056 | 0.0708 | 0.1739 | 0.0959 | 0.0610 | 0.1322 |

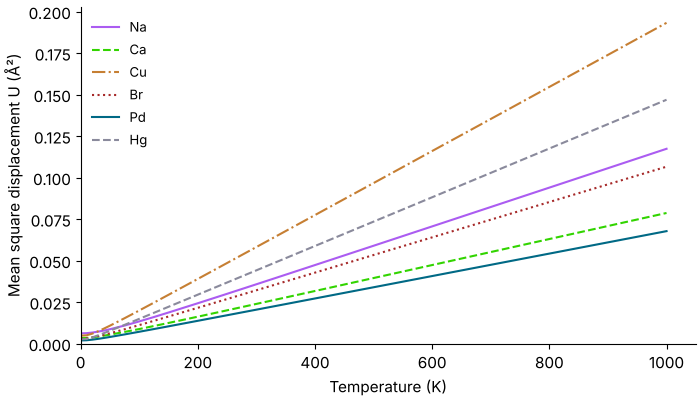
The harmonic mean square displacement along one direction in S6, averaged over directions and over each element's atoms. What remains at 0 K is zero-point motion.

#### The strongest X-ray line, worked through

For 1 0 1, d = 6.6954 Å, so 2θ = 13.21° and sin θ/λ = 0.0747 per Å. Each element's sum is over its atoms in the calculated cell of 63, and holds their phases and thermal factors.

| Element | f (electrons) | Sum, real part | Imaginary part |
| --- | --- | --- | --- |
| Na | 10.18 | 0.117 | −1.019 |
| Ca | 18.24 | −0.015 | −0.991 |
| Cu | 27.86 | −0.194 | −0.021 |
| Br | 33.49 | 0.031 | −0.618 |
| Pd | 44.34 | 0.232 | 1.968 |
| Hg | 77.68 | 0.049 | 5.671 |

Adding f times each sum gives |F| = 478.1 electrons. The line's strength is |F|² times the number of equivalent reflections, 2, times the Lorentz and polarisation factor (1 + cos²2θ)/(sin²θ·cos θ) = 148.1. Neutrons have the same form without the factor 1 + cos²2θ.

#### Lines

From 2θ = 3.1° to 70°, 461 distinct reflections reach 1% of the strongest for X-rays or for neutrons. These are the 150 strongest. Reflections that overlap are listed apart.

| h k l | d (Å) | 2θ (°) | Equivalents | X-ray F (electrons) | X-ray strength (strongest = 100) | Neutron F (fm) | Neutron strength (strongest = 100) |
| --- | --- | --- | --- | --- | --- | --- | --- |
| 0 0 1 | 12.4530 | 7.09 | 2 | 46.6 | 3.3 | 10.9 | 3.7 |
| 1 0 0 | 10.2262 | 8.64 | 2 | 199.5 | 41.1 | 43.3 | 39.4 |
| 1 0 −1 | 10.1460 | 8.71 | 2 | 110.1 | 12.3 | 14.0 | 4.1 |
| 1 −1 0 | 10.1446 | 8.71 | 2 | 92.6 | 8.7 | 15.6 | 5.0 |
| −1 1 1 | 7.9106 | 11.18 | 2 | 80.4 | 4.0 | 16.0 | 3.2 |
| 0 1 −2 | 6.6964 | 13.21 | 2 | 75.3 | 2.5 | 22.5 | 4.6 |
| 1 0 1 | 6.6954 | 13.21 | 2 | 478.1 | 100.0 | 70.9 | 45.5 |
| 1 0 −2 | 6.6281 | 13.35 | 2 | 400.9 | 68.9 | 53.6 | 25.4 |
| 0 0 2 | 6.2265 | 14.21 | 2 | 122.2 | 5.6 | 24.6 | 4.7 |
| 1 1 0 | 6.1007 | 14.51 | 2 | 104.0 | 3.9 | 23.4 | 4.1 |
| 1 −2 0 | 6.0488 | 14.63 | 2 | 116.4 | 4.8 | 19.3 | 2.8 |
| 2 0 −1 | 5.5810 | 15.87 | 2 | 416.1 | 52.2 | 52.4 | 17.3 |
| 0 2 0 | 5.3514 | 16.55 | 2 | 119.0 | 3.9 | 22.2 | 2.9 |
| 2 0 0 | 5.1131 | 17.33 | 2 | 146.4 | 5.4 | 27.9 | 4.1 |
| 1 0 2 | 4.5668 | 19.42 | 2 | 153.0 | 4.7 | 35.5 | 5.3 |
| 2 1 −1 | 4.3906 | 20.21 | 2 | 127.1 | 3.0 | 31.8 | 4.0 |
| 2 0 1 | 4.1779 | 21.25 | 2 | 171.5 | 4.9 | 36.5 | 4.7 |
| 0 0 3 | 4.1510 | 21.39 | 2 | 441.4 | 31.7 | 56.8 | 11.4 |
| 1 −3 0 | 4.0030 | 22.19 | 2 | 301.3 | 13.7 | 40.4 | 5.3 |
| −3 1 1 | 3.9925 | 22.25 | 2 | 164.2 | 4.0 | 33.3 | 3.6 |
| 1 −3 2 | 3.9491 | 22.50 | 2 | 351.9 | 18.2 | 65.8 | 13.8 |
| 2 −3 0 | 3.9113 | 22.72 | 2 | 480.7 | 33.2 | 98.3 | 30.2 |
| 2 −3 1 | 3.8903 | 22.84 | 2 | 373.5 | 19.8 | 75.2 | 17.5 |
| 0 3 −1 | 3.8725 | 22.95 | 2 | 401.4 | 22.7 | 75.8 | 17.6 |
| 1 −2 3 | 3.8465 | 23.10 | 2 | 229.1 | 7.3 | 52.2 | 8.2 |
| 0 3 −2 | 3.8435 | 23.12 | 2 | 389.8 | 21.0 | 78.7 | 18.7 |
| 1 −1 3 | 3.8262 | 23.23 | 2 | 148.2 | 3.0 | 34.7 | 3.6 |
| 3 0 −1 | 3.6855 | 24.13 | 2 | 326.5 | 13.5 | 73.3 | 14.9 |
| 3 0 −2 | 3.6742 | 24.20 | 2 | 336.4 | 14.2 | 75.2 | 15.7 |
| −2 3 1 | 3.5908 | 24.77 | 2 | 295.3 | 10.4 | 50.8 | 6.8 |
| 0 3 0 | 3.5676 | 24.94 | 2 | 372.0 | 16.4 | 83.6 | 18.3 |
| 2 −3 2 | 3.5427 | 25.12 | 2 | 206.2 | 5.0 | 49.5 | 6.3 |
| −1 3 1 | 3.5160 | 25.31 | 2 | 286.5 | 9.4 | 48.7 | 6.0 |
| 1 −3 3 | 3.4436 | 25.85 | 2 | 242.5 | 6.4 | 42.3 | 4.4 |
| 3 0 0 | 3.4087 | 26.12 | 2 | 272.5 | 8.0 | 51.9 | 6.4 |
| 1 0 3 | 3.4003 | 26.19 | 2 | 211.0 | 4.7 | 47.4 | 5.4 |
| 3 0 −3 | 3.3820 | 26.33 | 2 | 205.4 | 4.4 | 42.9 | 4.3 |
| 3 −3 0 | 3.3815 | 26.33 | 2 | 677.2 | 48.3 | 147.6 | 51.3 |
| 1 0 −4 | 3.3796 | 26.35 | 2 | 222.3 | 5.2 | 55.9 | 7.3 |
| 2 0 2 | 3.3477 | 26.61 | 2 | 499.5 | 25.7 | 124.5 | 35.8 |
| 1 3 −2 | 3.3262 | 26.78 | 2 | 742.8 | 56.1 | 158.3 | 57.1 |
| 2 0 −4 | 3.3140 | 26.88 | 2 | 619.1 | 38.7 | 147.6 | 49.3 |
| −3 3 1 | 3.2731 | 27.22 | 2 | 436.9 | 18.8 | 82.1 | 14.9 |
| 3 −3 1 | 3.2538 | 27.39 | 2 | 426.8 | 17.7 | 85.4 | 15.9 |
| 1 3 −1 | 3.2330 | 27.57 | 2 | 360.9 | 12.5 | 74.4 | 11.9 |
| 1 3 −3 | 3.1944 | 27.91 | 2 | 295.6 | 8.1 | 57.5 | 7.0 |
| 2 −2 3 | 3.1942 | 27.91 | 2 | 191.9 | 3.4 | 45.2 | 4.3 |
| −2 3 2 | 3.1213 | 28.58 | 2 | 366.9 | 11.9 | 71.4 | 10.3 |
| 0 3 1 | 3.1106 | 28.68 | 2 | 356.0 | 11.1 | 78.2 | 12.2 |
| 2 −3 3 | 3.0689 | 29.07 | 2 | 394.9 | 13.3 | 84.4 | 13.9 |
| 0 3 −4 | 3.0372 | 29.38 | 2 | 324.4 | 8.8 | 66.4 | 8.4 |
| 3 0 1 | 2.9961 | 29.80 | 2 | 214.1 | 3.7 | 48.1 | 4.3 |
| −1 3 2 | 2.9844 | 29.92 | 2 | 916.1 | 67.4 | 214.1 | 84.7 |
| −4 2 1 | 2.9774 | 29.99 | 2 | 201.5 | 3.2 | 47.3 | 4.1 |
| 3 0 −4 | 2.9659 | 30.11 | 2 | 243.3 | 4.7 | 68.3 | 8.5 |
| 1 3 0 | 2.9636 | 30.13 | 2 | 328.7 | 8.5 | 62.2 | 7.1 |
| −4 1 1 | 2.9514 | 30.26 | 2 | 253.3 | 5.0 | 56.2 | 5.7 |
| 1 −3 4 | 2.9182 | 30.61 | 2 | 880.6 | 59.3 | 203.5 | 73.3 |
| 3 1 0 | 2.8805 | 31.02 | 2 | 187.9 | 2.6 | 47.3 | 3.9 |
| 4 0 −2 | 2.7905 | 32.05 | 2 | 1087.8 | 82.0 | 248.1 | 100.0 |
| 2 3 −3 | 2.7367 | 32.70 | 2 | 225.6 | 3.4 | 53.1 | 4.4 |
| 4 0 −1 | 2.7291 | 32.79 | 2 | 335.2 | 7.4 | 73.0 | 8.3 |
| 4 0 −3 | 2.7169 | 32.94 | 2 | 407.5 | 10.8 | 90.0 | 12.5 |
| 1 0 4 | 2.6927 | 33.25 | 2 | 617.0 | 24.4 | 123.4 | 23.1 |
| 1 0 −5 | 2.6794 | 33.42 | 2 | 639.0 | 25.8 | 129.1 | 25.0 |
| −2 3 3 | 2.6666 | 33.58 | 2 | 332.5 | 6.9 | 72.1 | 7.7 |
| 0 3 2 | 2.6628 | 33.63 | 2 | 262.2 | 4.3 | 53.1 | 4.2 |
| 2 3 −1 | 2.6371 | 33.97 | 2 | 295.2 | 5.3 | 57.6 | 4.8 |
| 2 −3 4 | 2.6209 | 34.18 | 2 | 288.7 | 5.0 | 57.8 | 4.8 |
| 0 3 −5 | 2.5985 | 34.49 | 2 | 231.6 | 3.2 | 50.3 | 3.6 |
| 4 0 0 | 2.5565 | 35.07 | 2 | 300.2 | 5.1 | 64.5 | 5.7 |
| −1 3 3 | 2.5273 | 35.49 | 2 | 370.9 | 7.6 | 75.6 | 7.7 |
| 1 −3 5 | 2.4737 | 36.29 | 2 | 477.9 | 12.1 | 98.6 | 12.6 |
| 4 −2 2 | 2.4180 | 37.15 | 2 | 240.1 | 2.9 | 58.7 | 4.3 |
| −3 3 4 | 2.3038 | 39.07 | 2 | 393.3 | 6.9 | 84.2 | 8.0 |
| −5 3 2 | 2.3033 | 39.08 | 2 | 301.0 | 4.1 | 68.0 | 5.2 |
| 0 3 3 | 2.2845 | 39.41 | 2 | 245.9 | 2.7 | 66.3 | 4.9 |
| 2 0 4 | 2.2834 | 39.43 | 2 | 257.6 | 2.9 | 68.7 | 5.2 |
| 3 −3 4 | 2.2772 | 39.54 | 2 | 322.3 | 4.5 | 62.6 | 4.3 |
| 3 3 −2 | 2.2753 | 39.58 | 2 | 200.2 | 1.7 | 58.3 | 3.7 |
| 1 3 −6 | 2.2461 | 40.11 | 2 | 531.1 | 11.9 | 120.1 | 15.5 |
| −4 3 4 | 2.2117 | 40.76 | 2 | 257.6 | 2.7 | 62.2 | 4.0 |
| 3 0 −6 | 2.2094 | 40.81 | 2 | 337.2 | 4.6 | 74.0 | 5.7 |
| 5 0 −1 | 2.1615 | 41.75 | 2 | 318.1 | 3.9 | 68.8 | 4.7 |
| 5 0 −4 | 2.1501 | 41.99 | 2 | 338.1 | 4.4 | 82.5 | 6.8 |
| 2 −6 2 | 2.0977 | 43.09 | 2 | 1154.8 | 48.1 | 299.4 | 85.0 |
| 2 −6 1 | 2.0762 | 43.56 | 2 | 278.6 | 2.7 | 73.7 | 5.0 |
| 0 0 6 | 2.0755 | 43.57 | 2 | 1136.9 | 45.5 | 293.7 | 80.2 |
| 4 0 −6 | 2.0671 | 43.76 | 2 | 301.1 | 3.2 | 74.5 | 5.1 |
| 3 −6 2 | 2.0575 | 43.97 | 2 | 255.9 | 2.3 | 66.5 | 4.0 |
| 5 0 0 | 2.0452 | 44.25 | 2 | 342.5 | 4.0 | 84.5 | 6.5 |
| −5 3 4 | 2.0430 | 44.30 | 2 | 1034.6 | 36.3 | 276.3 | 69.0 |
| 5 −3 2 | 2.0366 | 44.45 | 2 | 1077.9 | 39.1 | 287.6 | 74.3 |
| 3 3 0 | 2.0336 | 44.52 | 2 | 991.3 | 33.0 | 263.6 | 62.3 |
| 5 0 −5 | 2.0292 | 44.62 | 2 | 293.3 | 2.9 | 65.3 | 3.8 |
| 3 3 −6 | 1.9976 | 45.36 | 2 | 996.1 | 31.9 | 268.6 | 62.5 |
| 3 −6 3 | 1.9973 | 45.37 | 2 | 442.7 | 6.3 | 97.1 | 8.2 |
| 3 −3 5 | 1.9943 | 45.44 | 2 | 356.6 | 4.1 | 83.2 | 6.0 |
| 1 −6 4 | 1.9839 | 45.69 | 2 | 445.6 | 6.3 | 100.1 | 8.6 |
| 0 3 4 | 1.9800 | 45.79 | 2 | 388.4 | 4.7 | 92.9 | 7.4 |
| −2 3 5 | 1.9792 | 45.81 | 2 | 355.6 | 4.0 | 71.5 | 4.4 |
| −4 3 5 | 1.9779 | 45.84 | 2 | 181.1 | 1.0 | 65.7 | 3.7 |
| 2 3 2 | 1.9767 | 45.87 | 2 | 391.1 | 4.8 | 106.6 | 9.7 |
| 2 −6 4 | 1.9745 | 45.92 | 2 | 241.3 | 1.8 | 72.6 | 4.5 |
| 2 −3 6 | 1.9497 | 46.54 | 2 | 434.5 | 5.7 | 105.6 | 9.2 |
| 3 0 4 | 1.9433 | 46.70 | 2 | 302.2 | 2.7 | 80.5 | 5.3 |
| 0 3 −7 | 1.9382 | 46.84 | 2 | 391.0 | 4.6 | 83.3 | 5.7 |
| −6 3 3 | 1.9311 | 47.02 | 2 | 635.9 | 12.0 | 152.2 | 18.9 |
| 6 −3 0 | 1.9300 | 47.05 | 2 | 450.8 | 6.0 | 101.9 | 8.5 |
| 4 3 −2 | 1.9131 | 47.49 | 2 | 635.6 | 11.7 | 160.1 | 20.5 |
| −4 2 6 | 1.9115 | 47.53 | 2 | 249.2 | 1.8 | 70.8 | 4.0 |
| 5 0 1 | 1.9000 | 47.83 | 2 | 277.4 | 2.2 | 71.6 | 4.1 |
| 4 3 −5 | 1.8963 | 47.93 | 2 | 449.9 | 5.7 | 107.0 | 9.0 |
| −2 6 1 | 1.8893 | 48.12 | 2 | 392.3 | 4.3 | 72.1 | 4.1 |
| 0 6 −5 | 1.8501 | 49.21 | 2 | 283.5 | 2.1 | 72.5 | 4.0 |
| −6 3 4 | 1.8447 | 49.36 | 2 | 269.6 | 1.9 | 72.6 | 4.0 |
| 6 0 −4 | 1.8371 | 49.58 | 2 | 324.7 | 2.8 | 75.6 | 4.3 |
| 3 3 −7 | 1.8343 | 49.66 | 2 | 307.8 | 2.5 | 72.6 | 3.9 |
| 5 −6 1 | 1.8339 | 49.67 | 2 | 282.8 | 2.1 | 81.9 | 5.0 |
| 1 6 −3 | 1.8124 | 50.30 | 2 | 293.1 | 2.2 | 80.5 | 4.7 |
| −5 6 1 | 1.8027 | 50.59 | 2 | 283.8 | 2.0 | 77.8 | 4.4 |
| −4 6 2 | 1.7954 | 50.81 | 2 | 331.7 | 2.7 | 88.4 | 5.6 |
| 0 6 0 | 1.7838 | 51.17 | 2 | 267.6 | 1.8 | 84.0 | 5.0 |
| 1 3 4 | 1.7802 | 51.28 | 2 | 485.7 | 5.7 | 121.9 | 10.5 |
| −3 3 6 | 1.7782 | 51.34 | 2 | 343.8 | 2.9 | 94.5 | 6.3 |
| 4 −6 4 | 1.7714 | 51.55 | 2 | 300.6 | 2.2 | 90.4 | 5.7 |
| −4 3 6 | 1.7686 | 51.64 | 2 | 336.6 | 2.7 | 88.9 | 5.5 |
| 1 −6 6 | 1.7615 | 51.86 | 2 | 245.3 | 1.4 | 73.5 | 3.7 |
| 3 −3 6 | 1.7597 | 51.92 | 2 | 481.4 | 5.5 | 124.7 | 10.7 |
| 0 6 −6 | 1.7503 | 52.22 | 2 | 352.1 | 2.9 | 108.6 | 8.1 |
| 5 0 2 | 1.7465 | 52.34 | 2 | 407.5 | 3.9 | 103.0 | 7.2 |
| 1 3 −8 | 1.7421 | 52.49 | 2 | 443.5 | 4.5 | 122.9 | 10.2 |
| 5 0 −7 | 1.7286 | 52.93 | 2 | 384.7 | 3.4 | 94.6 | 6.0 |
| 6 0 0 | 1.7044 | 53.74 | 2 | 347.2 | 2.6 | 92.1 | 5.5 |
| 6 0 −6 | 1.6910 | 54.20 | 2 | 300.1 | 1.9 | 79.5 | 4.1 |
| 6 −6 0 | 1.6908 | 54.21 | 2 | 617.3 | 8.2 | 169.4 | 18.5 |
| 5 3 −4 | 1.6899 | 54.24 | 2 | 339.3 | 2.5 | 105.3 | 7.1 |
| 4 0 4 | 1.6738 | 54.80 | 2 | 701.8 | 10.3 | 192.6 | 23.5 |
| −3 6 3 | 1.6728 | 54.84 | 2 | 445.3 | 4.1 | 107.7 | 7.3 |
| −1 6 2 | 1.6692 | 54.97 | 2 | 497.1 | 5.1 | 125.9 | 10.0 |
| 2 6 −4 | 1.6631 | 55.18 | 2 | 671.3 | 9.3 | 186.4 | 21.7 |
| 4 0 −8 | 1.6570 | 55.40 | 2 | 532.2 | 5.8 | 143.0 | 12.7 |
| 6 −3 3 | 1.6120 | 57.09 | 2 | 382.8 | 2.8 | 85.1 | 4.3 |
| 4 −6 6 | 1.5345 | 60.27 | 2 | 275.3 | 1.3 | 80.7 | 3.6 |
| 4 0 5 | 1.5073 | 61.47 | 2 | 324.0 | 1.7 | 84.8 | 3.8 |
| −2 6 4 | 1.4922 | 62.16 | 2 | 691.4 | 7.5 | 204.0 | 21.7 |
| 3 6 −6 | 1.4850 | 62.49 | 2 | 311.2 | 1.5 | 89.5 | 4.1 |
| 7 −6 2 | 1.4692 | 63.24 | 2 | 330.6 | 1.7 | 93.8 | 4.5 |
| 2 −6 8 | 1.4591 | 63.73 | 2 | 730.8 | 8.0 | 219.3 | 24.2 |
| 8 0 −4 | 1.3953 | 67.02 | 2 | 584.4 | 4.6 | 184.6 | 15.9 |

### Limits

As a test, six supercells were drawn from the harmonic phonons' own distribution of displacements, with zero-point motion. This is the rms force that the harmonic constants miss in them, as a share of the whole, at the first of 100, 300 and 600 K where it passes 40%. A large share need not shift an element's mean frequency much.

| T (K) | All atoms of S6 | Na | Ca | Cu | Br | Pd | Hg |
| --- | --- | --- | --- | --- | --- | --- | --- |
| 100 | 36% | 27% | 26% | 56% | 35% | 15% | 26% |
| 300 | 52% | 43% | 34% | 66% | 50% | 22% | 63% |

Texture, absorption, anomalous scattering and diffuse scattering are left out. The peaks' angles have no error bar, since the learned potential's relaxed structure is too far from DFT's for their lines to be compared. Neutrons are strongly absorbed by natural Hg, and that absorption is left out. For these phonons DFT's structure of S6 was relaxed afresh in the learned potential, which changed it by 1.3% in volume and up to 0.82 Å in an atom's place. Only the thermal motion and expansion come from the result, which can differ from the search's structure too. In S6 52% of the rms force at 300 K isn't harmonic, so its values at that temperature and above are rough. For Cu in S6 56% of the rms force isn't harmonic at 100 K, so that element's motion is rough from there. No separate long-range electric term is added to the phonons, so the splitting of longitudinal from transverse optical modes is missing at Γ and rough near it.

## Local structure and the atoms' vibrations of polymorph S6

The phonons here are calculated in the learned interatomic potential that was used for the structure search.

Total scattering and X-ray absorption fine structure see distances between atoms, blurred by vibration. Neighbours tend to move together, so the blur is less than their separate motions would give. For two atoms joined by the unit vector d, the mean square relative displacement is σ² = d·U₁·d + d·U₂·d − 2⟨(d·u₁)(d·u₂)⟩, where U is an atom's own mean square displacement and the last term is summed over all the phonons with their phases.

### Polymorph S6

The phonons are the learned potential's, from a supercell of 252 atoms and a mesh of 8×6×6 wave vectors. Distances are those of its static structure, with no thermal expansion.

#### Near contacts

Each row is a set of contacts that symmetry makes equal, in the first shell of its two elements. Two elements are listed if their shortest distance is within 1.25 times the larger of their nearest-neighbour distances. A shell ends at the widest gap in their distances that begins within 1.35 times the shortest. σ² is in Å². The last column is the share of the two atoms' separate motion at 300 K that their moving together removes.

| Pair | Length (Å) | In the primitive cell | σ² at 20 K | σ² at 100 K | σ² at 200 K | σ² at 300 K | σ² at 450 K | σ² at 600 K | Correlation |
| --- | --- | --- | --- | --- | --- | --- | --- | --- | --- |
| Na–Cu | 3.252 | 1 | 0.0090 | 0.0168 | 0.0304 | 0.0446 | 0.0662 | 0.0880 | 52% |
| Na–Cu | 3.347 | 1 | 0.0093 | 0.0183 | 0.0332 | 0.0489 | 0.0726 | 0.0965 | 41% |
| Na–Cu | 3.510 | 1 | 0.0083 | 0.0165 | 0.0298 | 0.0437 | 0.0650 | 0.0863 | 31% |
| Na–Cu | 3.645 | 1 | 0.0088 | 0.0179 | 0.0326 | 0.0479 | 0.0712 | 0.0946 | 24% |
| Na–Cu | 3.786 | 1 | 0.0098 | 0.0204 | 0.0376 | 0.0554 | 0.0825 | 0.1096 | 30% |
| Na–Br | 2.820 | 1 | 0.0055 | 0.0068 | 0.0107 | 0.0151 | 0.0220 | 0.0291 | 74% |
| Na–Br | 2.823 | 1 | 0.0053 | 0.0067 | 0.0105 | 0.0149 | 0.0217 | 0.0287 | 72% |
| Na–Br | 2.835 | 1 | 0.0055 | 0.0071 | 0.0111 | 0.0158 | 0.0231 | 0.0305 | 70% |
| Na–Br | 2.842 | 1 | 0.0055 | 0.0074 | 0.0119 | 0.0170 | 0.0248 | 0.0328 | 72% |
| Na–Br | 2.844 | 1 | 0.0059 | 0.0075 | 0.0120 | 0.0171 | 0.0251 | 0.0331 | 75% |
| Na–Br | 2.857 | 1 | 0.0058 | 0.0080 | 0.0129 | 0.0185 | 0.0271 | 0.0358 | 68% |
| Na–Br | 2.859 | 1 | 0.0059 | 0.0077 | 0.0124 | 0.0177 | 0.0259 | 0.0343 | 76% |
| Na–Br | 2.861 | 1 | 0.0060 | 0.0081 | 0.0131 | 0.0188 | 0.0276 | 0.0365 | 69% |
| Na–Br | 2.861 | 1 | 0.0059 | 0.0077 | 0.0124 | 0.0177 | 0.0260 | 0.0344 | 74% |
| Na–Br | 2.862 | 1 | 0.0058 | 0.0079 | 0.0128 | 0.0183 | 0.0269 | 0.0356 | 68% |
| Na–Br | 2.871 | 1 | 0.0058 | 0.0078 | 0.0126 | 0.0180 | 0.0265 | 0.0350 | 70% |
| Na–Br | 2.873 | 1 | 0.0059 | 0.0082 | 0.0133 | 0.0190 | 0.0279 | 0.0370 | 69% |
| Na–Br | 2.877 | 1 | 0.0061 | 0.0082 | 0.0133 | 0.0190 | 0.0278 | 0.0368 | 62% |
| Na–Br | 2.877 | 1 | 0.0059 | 0.0081 | 0.0131 | 0.0188 | 0.0276 | 0.0364 | 73% |
| Na–Br | 2.881 | 1 | 0.0064 | 0.0086 | 0.0141 | 0.0202 | 0.0296 | 0.0392 | 76% |
| Na–Br | 2.883 | 1 | 0.0060 | 0.0080 | 0.0130 | 0.0187 | 0.0274 | 0.0362 | 69% |
| Na–Br | 2.883 | 1 | 0.0061 | 0.0083 | 0.0136 | 0.0196 | 0.0287 | 0.0380 | 71% |
| Na–Br | 2.884 | 1 | 0.0064 | 0.0086 | 0.0141 | 0.0203 | 0.0298 | 0.0395 | 60% |
| Na–Br | 2.902 | 1 | 0.0064 | 0.0090 | 0.0150 | 0.0216 | 0.0317 | 0.0420 | 62% |
| Na–Br | 2.905 | 1 | 0.0062 | 0.0086 | 0.0142 | 0.0203 | 0.0299 | 0.0395 | 65% |
| Na–Br | 2.907 | 1 | 0.0065 | 0.0091 | 0.0152 | 0.0218 | 0.0321 | 0.0425 | 59% |
| Na–Br | 2.917 | 1 | 0.0066 | 0.0092 | 0.0154 | 0.0222 | 0.0327 | 0.0433 | 60% |
| Na–Br | 2.918 | 1 | 0.0067 | 0.0093 | 0.0154 | 0.0222 | 0.0327 | 0.0433 | 61% |
| Na–Br | 2.923 | 1 | 0.0068 | 0.0096 | 0.0162 | 0.0234 | 0.0344 | 0.0456 | 66% |
| Na–Br | 2.934 | 1 | 0.0064 | 0.0091 | 0.0150 | 0.0217 | 0.0319 | 0.0422 | 65% |
| Na–Br | 2.936 | 1 | 0.0063 | 0.0093 | 0.0155 | 0.0223 | 0.0329 | 0.0435 | 64% |
| Na–Br | 2.938 | 1 | 0.0067 | 0.0096 | 0.0161 | 0.0232 | 0.0342 | 0.0453 | 63% |
| Na–Br | 2.943 | 1 | 0.0065 | 0.0091 | 0.0152 | 0.0219 | 0.0322 | 0.0427 | 62% |
| Na–Br | 2.945 | 1 | 0.0071 | 0.0103 | 0.0175 | 0.0253 | 0.0373 | 0.0494 | 58% |
| Na–Br | 2.951 | 1 | 0.0070 | 0.0101 | 0.0171 | 0.0247 | 0.0364 | 0.0483 | 60% |
| Na–Br | 2.957 | 1 | 0.0072 | 0.0115 | 0.0200 | 0.0291 | 0.0430 | 0.0571 | 55% |
| Na–Br | 2.966 | 1 | 0.0066 | 0.0099 | 0.0167 | 0.0242 | 0.0356 | 0.0472 | 52% |
| Na–Br | 2.970 | 1 | 0.0069 | 0.0107 | 0.0184 | 0.0267 | 0.0395 | 0.0523 | 55% |
| Na–Br | 2.976 | 1 | 0.0068 | 0.0103 | 0.0174 | 0.0253 | 0.0373 | 0.0494 | 54% |
| Na–Br | 2.978 | 1 | 0.0078 | 0.0120 | 0.0207 | 0.0302 | 0.0447 | 0.0593 | 50% |
| Na–Br | 2.984 | 1 | 0.0071 | 0.0115 | 0.0200 | 0.0291 | 0.0430 | 0.0571 | 55% |
| Na–Br | 2.986 | 1 | 0.0081 | 0.0126 | 0.0219 | 0.0320 | 0.0473 | 0.0628 | 50% |
| Na–Br | 2.987 | 1 | 0.0078 | 0.0119 | 0.0206 | 0.0300 | 0.0444 | 0.0590 | 60% |
| Na–Br | 2.989 | 1 | 0.0076 | 0.0117 | 0.0203 | 0.0295 | 0.0436 | 0.0579 | 54% |
| Na–Br | 2.991 | 1 | 0.0075 | 0.0122 | 0.0212 | 0.0309 | 0.0458 | 0.0607 | 56% |
| Na–Br | 2.991 | 1 | 0.0071 | 0.0117 | 0.0203 | 0.0295 | 0.0436 | 0.0579 | 53% |
| Na–Br | 3.001 | 1 | 0.0075 | 0.0120 | 0.0209 | 0.0304 | 0.0450 | 0.0597 | 51% |
| Na–Br | 3.016 | 1 | 0.0076 | 0.0124 | 0.0217 | 0.0317 | 0.0469 | 0.0622 | 53% |
| Na–Br | 3.018 | 1 | 0.0081 | 0.0125 | 0.0219 | 0.0319 | 0.0472 | 0.0627 | 53% |
| Na–Br | 3.019 | 1 | 0.0075 | 0.0123 | 0.0214 | 0.0312 | 0.0462 | 0.0613 | 47% |
| Na–Br | 3.021 | 1 | 0.0075 | 0.0117 | 0.0203 | 0.0295 | 0.0436 | 0.0579 | 44% |
| Na–Br | 3.029 | 1 | 0.0077 | 0.0119 | 0.0207 | 0.0302 | 0.0446 | 0.0592 | 50% |
| Na–Br | 3.030 | 1 | 0.0076 | 0.0128 | 0.0225 | 0.0328 | 0.0486 | 0.0645 | 45% |
| Na–Br | 3.057 | 1 | 0.0082 | 0.0137 | 0.0243 | 0.0355 | 0.0526 | 0.0698 | 41% |
| Na–Br | 3.067 | 1 | 0.0087 | 0.0148 | 0.0265 | 0.0388 | 0.0575 | 0.0764 | 40% |
| Na–Br | 3.068 | 1 | 0.0087 | 0.0148 | 0.0263 | 0.0386 | 0.0573 | 0.0760 | 46% |
| Na–Br | 3.085 | 1 | 0.0087 | 0.0149 | 0.0266 | 0.0389 | 0.0578 | 0.0767 | 41% |
| Na–Br | 3.101 | 1 | 0.0090 | 0.0153 | 0.0275 | 0.0403 | 0.0598 | 0.0794 | 41% |
| Na–Br | 3.143 | 1 | 0.0093 | 0.0179 | 0.0326 | 0.0480 | 0.0714 | 0.0950 | 36% |
| Ca–Br | 2.834 | 1 | 0.0033 | 0.0041 | 0.0062 | 0.0086 | 0.0125 | 0.0165 | 79% |
| Ca–Br | 2.858 | 1 | 0.0034 | 0.0042 | 0.0065 | 0.0092 | 0.0134 | 0.0176 | 78% |
| Ca–Br | 2.861 | 1 | 0.0034 | 0.0044 | 0.0068 | 0.0096 | 0.0140 | 0.0184 | 82% |
| Ca–Br | 2.882 | 1 | 0.0035 | 0.0044 | 0.0068 | 0.0097 | 0.0141 | 0.0186 | 78% |
| Ca–Br | 2.887 | 1 | 0.0036 | 0.0046 | 0.0071 | 0.0101 | 0.0147 | 0.0195 | 83% |
| Ca–Br | 2.990 | 1 | 0.0041 | 0.0058 | 0.0096 | 0.0138 | 0.0202 | 0.0268 | 70% |
| Cu–Cu | 2.770 | 1 | 0.0075 | 0.0173 | 0.0328 | 0.0487 | 0.0727 | 0.0968 | 50% |
| Cu–Br | 2.364 | 1 | 0.0026 | 0.0032 | 0.0049 | 0.0069 | 0.0100 | 0.0132 | 92% |
| Cu–Br | 2.364 | 1 | 0.0025 | 0.0031 | 0.0047 | 0.0066 | 0.0097 | 0.0127 | 89% |
| Cu–Br | 2.367 | 1 | 0.0025 | 0.0030 | 0.0044 | 0.0062 | 0.0090 | 0.0118 | 88% |
| Cu–Br | 2.371 | 1 | 0.0026 | 0.0033 | 0.0051 | 0.0072 | 0.0104 | 0.0137 | 87% |
| Cu–Br | 2.373 | 1 | 0.0027 | 0.0036 | 0.0057 | 0.0081 | 0.0118 | 0.0156 | 90% |
| Cu–Br | 2.381 | 1 | 0.0027 | 0.0034 | 0.0053 | 0.0075 | 0.0110 | 0.0145 | 92% |
| Cu–Br | 2.385 | 1 | 0.0027 | 0.0033 | 0.0051 | 0.0072 | 0.0106 | 0.0139 | 88% |
| Cu–Br | 2.387 | 1 | 0.0027 | 0.0034 | 0.0054 | 0.0076 | 0.0111 | 0.0146 | 89% |
| Cu–Br | 2.399 | 1 | 0.0028 | 0.0036 | 0.0057 | 0.0081 | 0.0118 | 0.0156 | 89% |
| Cu–Br | 2.400 | 1 | 0.0030 | 0.0044 | 0.0073 | 0.0105 | 0.0155 | 0.0205 | 87% |
| Cu–Br | 2.401 | 1 | 0.0029 | 0.0039 | 0.0063 | 0.0089 | 0.0131 | 0.0173 | 83% |
| Cu–Br | 2.417 | 1 | 0.0030 | 0.0043 | 0.0070 | 0.0101 | 0.0148 | 0.0196 | 84% |
| Cu–Br | 2.417 | 1 | 0.0029 | 0.0038 | 0.0060 | 0.0086 | 0.0126 | 0.0166 | 87% |
| Cu–Br | 2.418 | 1 | 0.0031 | 0.0043 | 0.0070 | 0.0101 | 0.0148 | 0.0196 | 86% |
| Cu–Br | 2.428 | 1 | 0.0031 | 0.0043 | 0.0070 | 0.0100 | 0.0147 | 0.0195 | 82% |
| Cu–Br | 2.429 | 1 | 0.0032 | 0.0045 | 0.0075 | 0.0107 | 0.0158 | 0.0209 | 84% |
| Cu–Br | 2.437 | 1 | 0.0031 | 0.0040 | 0.0066 | 0.0094 | 0.0137 | 0.0182 | 82% |
| Cu–Br | 2.441 | 1 | 0.0032 | 0.0046 | 0.0076 | 0.0110 | 0.0162 | 0.0214 | 82% |
| Cu–Br | 2.442 | 1 | 0.0032 | 0.0045 | 0.0075 | 0.0108 | 0.0159 | 0.0211 | 81% |
| Cu–Br | 2.443 | 1 | 0.0033 | 0.0047 | 0.0078 | 0.0112 | 0.0165 | 0.0219 | 83% |
| Cu–Br | 2.449 | 1 | 0.0040 | 0.0078 | 0.0140 | 0.0206 | 0.0306 | 0.0407 | 73% |
| Cu–Br | 2.468 | 1 | 0.0034 | 0.0050 | 0.0085 | 0.0123 | 0.0182 | 0.0241 | 79% |
| Cu–Br | 2.472 | 1 | 0.0040 | 0.0073 | 0.0130 | 0.0191 | 0.0283 | 0.0376 | 75% |
| Cu–Br | 2.477 | 1 | 0.0037 | 0.0060 | 0.0104 | 0.0152 | 0.0224 | 0.0298 | 80% |
| Cu–Br | 2.488 | 1 | 0.0041 | 0.0073 | 0.0129 | 0.0189 | 0.0281 | 0.0373 | 73% |
| Cu–Br | 2.516 | 1 | 0.0044 | 0.0079 | 0.0141 | 0.0207 | 0.0307 | 0.0408 | 69% |
| Cu–Br | 2.517 | 1 | 0.0043 | 0.0076 | 0.0136 | 0.0200 | 0.0296 | 0.0394 | 74% |
| Cu–Br | 2.522 | 1 | 0.0043 | 0.0076 | 0.0136 | 0.0200 | 0.0296 | 0.0394 | 70% |
| Cu–Br | 2.533 | 1 | 0.0044 | 0.0074 | 0.0132 | 0.0194 | 0.0287 | 0.0382 | 75% |
| Cu–Br | 2.555 | 1 | 0.0050 | 0.0100 | 0.0184 | 0.0271 | 0.0403 | 0.0536 | 64% |
| Cu–Br | 2.608 | 1 | 0.0054 | 0.0110 | 0.0203 | 0.0299 | 0.0446 | 0.0593 | 58% |
| Cu–Br | 2.649 | 1 | 0.0069 | 0.0162 | 0.0307 | 0.0455 | 0.0680 | 0.0905 | 55% |
| Cu–Br | 2.715 | 1 | 0.0109 | 0.0353 | 0.0691 | 0.1031 | 0.1543 | 0.2056 | 32% |
| Cu–Br | 2.762 | 1 | 0.0184 | 0.0714 | 0.1410 | 0.2111 | 0.3163 | 0.4216 | 15% |
| Cu–Br | 3.109 | 1 | 0.0160 | 0.0574 | 0.1131 | 0.1691 | 0.2533 | 0.3377 | −3% |
| Cu–Pd | 2.840 | 1 | 0.0040 | 0.0077 | 0.0140 | 0.0206 | 0.0306 | 0.0406 | 63% |
| Cu–Pd | 2.899 | 1 | 0.0048 | 0.0114 | 0.0214 | 0.0317 | 0.0473 | 0.0630 | 55% |
| Pd–Br | 2.444 | 1 | 0.0016 | 0.0018 | 0.0026 | 0.0035 | 0.0050 | 0.0066 | 92% |
| Pd–Br | 2.452 | 1 | 0.0017 | 0.0019 | 0.0027 | 0.0037 | 0.0054 | 0.0070 | 90% |
| Pd–Br | 2.452 | 1 | 0.0017 | 0.0019 | 0.0027 | 0.0037 | 0.0053 | 0.0070 | 92% |
| Pd–Br | 2.453 | 1 | 0.0017 | 0.0020 | 0.0029 | 0.0040 | 0.0058 | 0.0076 | 89% |
| Pd–Br | 2.459 | 1 | 0.0017 | 0.0020 | 0.0029 | 0.0040 | 0.0057 | 0.0075 | 91% |
| Pd–Br | 2.461 | 1 | 0.0017 | 0.0020 | 0.0028 | 0.0039 | 0.0056 | 0.0073 | 91% |
| Pd–Br | 2.466 | 1 | 0.0018 | 0.0020 | 0.0029 | 0.0040 | 0.0057 | 0.0075 | 89% |
| Pd–Br | 2.469 | 1 | 0.0018 | 0.0021 | 0.0032 | 0.0044 | 0.0064 | 0.0084 | 87% |
| Hg–Br | 2.451 | 1 | 0.0013 | 0.0015 | 0.0022 | 0.0031 | 0.0044 | 0.0058 | 95% |
| Hg–Br | 2.452 | 1 | 0.0013 | 0.0016 | 0.0022 | 0.0031 | 0.0044 | 0.0058 | 95% |
| Hg–Br | 2.453 | 1 | 0.0014 | 0.0016 | 0.0023 | 0.0032 | 0.0046 | 0.0061 | 94% |
| Hg–Br | 2.494 | 1 | 0.0015 | 0.0021 | 0.0033 | 0.0046 | 0.0067 | 0.0089 | 92% |
| Hg–Br | 2.500 | 1 | 0.0015 | 0.0019 | 0.0029 | 0.0040 | 0.0058 | 0.0077 | 93% |
| Hg–Br | 2.532 | 1 | 0.0016 | 0.0021 | 0.0032 | 0.0045 | 0.0066 | 0.0087 | 91% |
| Hg–Br | 2.538 | 1 | 0.0017 | 0.0021 | 0.0032 | 0.0045 | 0.0066 | 0.0087 | 93% |
| Hg–Br | 2.562 | 1 | 0.0017 | 0.0023 | 0.0036 | 0.0051 | 0.0075 | 0.0099 | 89% |
| Hg–Br | 2.573 | 1 | 0.0018 | 0.0024 | 0.0039 | 0.0055 | 0.0081 | 0.0107 | 89% |
| Hg–Br | 2.586 | 1 | 0.0019 | 0.0027 | 0.0045 | 0.0064 | 0.0094 | 0.0124 | 90% |
| Hg–Br | 2.599 | 1 | 0.0020 | 0.0030 | 0.0051 | 0.0074 | 0.0110 | 0.0145 | 90% |
| Hg–Br | 2.630 | 1 | 0.0021 | 0.0033 | 0.0056 | 0.0081 | 0.0119 | 0.0158 | 82% |
| Hg–Br | 2.662 | 1 | 0.0023 | 0.0039 | 0.0068 | 0.0100 | 0.0147 | 0.0196 | 87% |
| Hg–Br | 2.669 | 1 | 0.0023 | 0.0038 | 0.0067 | 0.0098 | 0.0145 | 0.0192 | 87% |
| Hg–Br | 2.700 | 1 | 0.0026 | 0.0049 | 0.0089 | 0.0131 | 0.0194 | 0.0258 | 85% |
| Hg–Br | 2.739 | 1 | 0.0026 | 0.0045 | 0.0080 | 0.0118 | 0.0175 | 0.0232 | 84% |
| Hg–Br | 2.740 | 1 | 0.0031 | 0.0066 | 0.0122 | 0.0180 | 0.0267 | 0.0356 | 79% |
| Hg–Br | 2.756 | 1 | 0.0029 | 0.0055 | 0.0099 | 0.0146 | 0.0217 | 0.0288 | 80% |
| Hg–Br | 2.781 | 1 | 0.0030 | 0.0057 | 0.0103 | 0.0152 | 0.0226 | 0.0301 | 79% |
| Hg–Br | 2.843 | 1 | 0.0036 | 0.0084 | 0.0157 | 0.0233 | 0.0347 | 0.0462 | 73% |
| Hg–Br | 2.888 | 1 | 0.0036 | 0.0083 | 0.0155 | 0.0230 | 0.0343 | 0.0457 | 73% |
| Hg–Br | 2.923 | 1 | 0.0038 | 0.0084 | 0.0157 | 0.0233 | 0.0347 | 0.0462 | 72% |
| Hg–Br | 3.001 | 1 | 0.0038 | 0.0084 | 0.0159 | 0.0235 | 0.0351 | 0.0467 | 68% |
| Hg–Br | 3.014 | 1 | 0.0057 | 0.0172 | 0.0333 | 0.0496 | 0.0742 | 0.0989 | 49% |
| Hg–Br | 3.053 | 1 | 0.0046 | 0.0125 | 0.0240 | 0.0357 | 0.0534 | 0.0711 | 48% |

Where a shell is narrow, a measurement sees its thermal σ² and the static variance of its lengths added together. By kind, and split at any gap of over 0.2 Å, these are:

| Pair | Contacts in the primitive cell | Mean length (Å) | Static variance (Å²) | Thermal σ² at 20 K (Å²) | At 300 K | Range of lengths (Å) | Range of σ² at 300 K |
| --- | --- | --- | --- | --- | --- | --- | --- |
| Na–Cu | 5 | 3.508 | 0.0375 | 0.0090 | 0.0481 | 3.252 to 3.786 | 0.0437 to 0.0554 |
| Na–Br | 54 | 2.945 | 0.0059 | 0.0069 | 0.0254 | 2.820 to 3.143 | 0.0149 to 0.0480 |
| Ca–Br | 6 | 2.885 | 0.0025 | 0.0036 | 0.0102 | 2.834 to 2.990 | 0.0086 to 0.0138 |
| Cu–Cu | 1 | 2.770 | 0.0000 | 0.0075 | 0.0487 | 2.770 to 2.770 | 0.0487 to 0.0487 |
| Cu–Br from 2.36 Å | 34 | 2.465 | 0.0094 | 0.0041 | 0.0223 | 2.364 to 2.762 | 0.0062 to 0.2111 |
| Cu–Br from 3.11 Å | 1 | 3.109 | 0.0000 | 0.0160 | 0.1691 | 3.109 to 3.109 | 0.1691 to 0.1691 |
| Cu–Pd | 2 | 2.869 | 0.0009 | 0.0044 | 0.0262 | 2.840 to 2.899 | 0.0206 to 0.0317 |
| Pd–Br | 8 | 2.457 | 0.0001 | 0.0017 | 0.0039 | 2.444 to 2.469 | 0.0035 to 0.0044 |
| Hg–Br | 25 | 2.686 | 0.0326 | 0.0026 | 0.0132 | 2.451 to 3.053 | 0.0031 to 0.0496 |

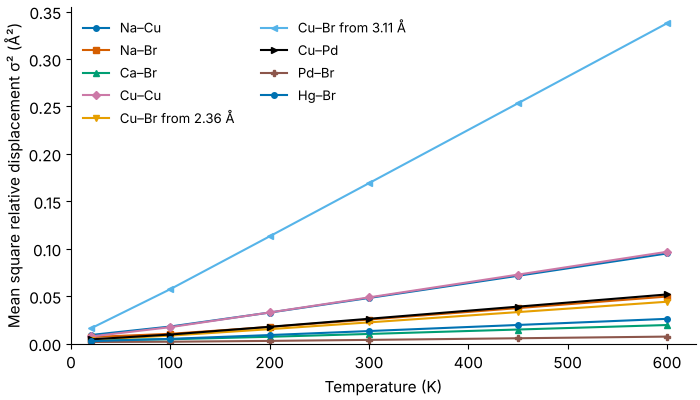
The mean σ² of each kind of near contact in S6. A stiff bond has a small value that rises slowly.

#### Pair distribution

Every pair within 13.5 Å adds a Gaussian of variance σ² at its distance. With ρᵢⱼ(r) the pairs of two elements per Å and per atom, each counted from both of its atoms, ρ the atoms per Å³ and w an element's weight, G(r) = Σ wᵢ·wⱼ·ρᵢⱼ(r)/(⟨w⟩²·r) − 4πr·ρ. Here ρ = 1/27.353. For X-rays w is taken as the atomic number, and for neutrons it is the natural element's scattering length in pymatgen's table. At 300 K, in 1/Å²:

| r (Å) | X-rays | neutrons |
| --- | --- | --- |
| 1.20 | −0.55 | −0.55 |
| 1.30 | −0.60 | −0.60 |
| 1.40 | −0.64 | −0.64 |
| 1.50 | −0.69 | −0.69 |
| 1.60 | −0.73 | −0.73 |
| 1.70 | −0.78 | −0.78 |
| 1.80 | −0.83 | −0.82 |
| 1.90 | −0.87 | −0.87 |
| 2.00 | −0.91 | −0.91 |
| 2.10 | −0.94 | −0.94 |
| 2.20 | −0.86 | −0.81 |
| 2.30 | −0.29 | −0.10 |
| 2.40 | 1.33 | 1.34 |
| 2.50 | 2.01 | 1.68 |
| 2.60 | 0.80 | 0.62 |
| 2.70 | 0.23 | 0.18 |
| 2.80 | 0.08 | 0.18 |
| 2.90 | −0.10 | 0.09 |
| 3.00 | −0.44 | −0.27 |
| 3.10 | −0.76 | −0.65 |
| 3.20 | −0.94 | −0.90 |
| 3.30 | −0.95 | −0.95 |
| 3.40 | −0.80 | −0.83 |
| 3.50 | −0.64 | −0.68 |
| 3.60 | −0.48 | −0.52 |
| 3.70 | −0.17 | −0.20 |
| 3.80 | 0.36 | 0.33 |
| 3.90 | 0.99 | 0.96 |
| 4.00 | 1.51 | 1.49 |
| 4.10 | 1.71 | 1.69 |
| 4.20 | 1.51 | 1.52 |
| 4.30 | 1.06 | 1.11 |
| 4.40 | 0.58 | 0.66 |
| 4.50 | 0.21 | 0.30 |
| 4.60 | −0.02 | 0.07 |
| 4.70 | −0.13 | −0.06 |
| 4.80 | −0.12 | −0.08 |
| 4.90 | −0.14 | −0.11 |
| 5.00 | −0.33 | −0.31 |
| 5.10 | −0.54 | −0.53 |
| 5.20 | −0.72 | −0.70 |
| 5.30 | −0.88 | −0.85 |
| 5.40 | −1.01 | −0.96 |
| 5.50 | −1.07 | −1.01 |
| 5.60 | −1.04 | −0.97 |
| 5.70 | −0.90 | −0.83 |
| 5.80 | −0.68 | −0.63 |
| 5.90 | −0.41 | −0.38 |
| 6.00 | −0.13 | −0.11 |
| 6.10 | 0.12 | 0.13 |
| 6.20 | 0.33 | 0.33 |
| 6.30 | 0.49 | 0.50 |
| 6.40 | 0.63 | 0.64 |
| 6.50 | 0.72 | 0.73 |
| 6.60 | 0.75 | 0.75 |
| 6.70 | 0.72 | 0.70 |
| 6.80 | 0.65 | 0.60 |
| 6.90 | 0.53 | 0.48 |
| 7.00 | 0.38 | 0.33 |
| 7.10 | 0.20 | 0.16 |
| 7.20 | −0.02 | −0.03 |
| 7.30 | −0.24 | −0.23 |
| 7.40 | −0.43 | −0.41 |
| 7.50 | −0.56 | −0.55 |
| 7.60 | −0.62 | −0.63 |
| 7.70 | −0.60 | −0.65 |
| 7.80 | −0.51 | −0.58 |
| 7.90 | −0.37 | −0.45 |
| 8.00 | −0.19 | −0.26 |

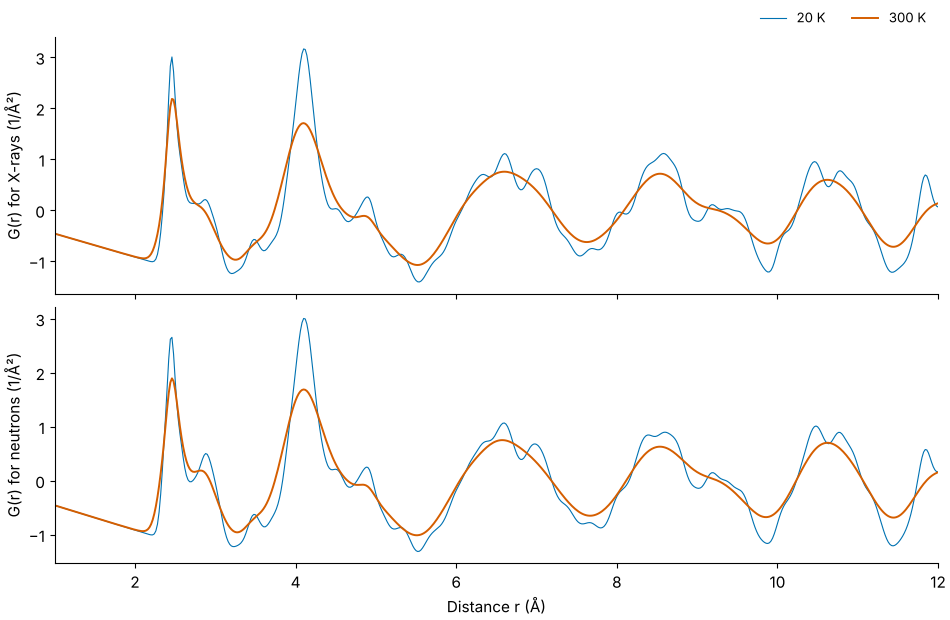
The reduced pair distribution function of S6 at 20 and 300 K, weighted for X-rays and for neutrons. The peaks' widths come from harmonic vibration alone, with no instrument's blur.

#### Kinetic energies and isotopes

An atom's kinetic energy K is half of its share of every mode's energy, and its mean force constant is its mass times its mean square angular frequency. K exceeds the classical 3kT/2 by an amount that, when hot, goes as the force constant over the mass, so among one element's sites the stiffest draws the heavy isotopes most. Modes too soft to count elsewhere are given their classical energy here. For a nominal isotope one unit heavier than the element's mean mass m, whether or not it has one, ln β = (K/kT − 3/2)/(m + 1), to first order in the mass. For the first site below at 300 K that is (40.414/25.852 − 1.5)/(22.99 + 1) = 2.64×10⁻³. Between two phases at equilibrium the difference of their 1000 ln β is the vibrational part of the fractionation, per thousand. In the heaviest elements the nucleus's size matters more.

| Element | Atoms | Nearest neighbour (Å) | K at 20 K (meV) | K at 300 K | K at 600 K | Force constant (N/m) | 1000 ln β at 300 K | At 600 K |
| --- | --- | --- | --- | --- | --- | --- | --- | --- |
| Na | 1 | 2.844 | 13.326 | 40.414 | 78.380 | 30 | 2.64 | 0.66 |
| Na | 1 | 2.820 | 13.289 | 40.416 | 78.381 | 30 | 2.64 | 0.67 |
| Na | 1 | 2.873 | 13.134 | 40.356 | 78.351 | 29 | 2.54 | 0.64 |
| Na | 1 | 2.823 | 14.071 | 40.627 | 78.489 | 34 | 2.98 | 0.75 |
| Na | 1 | 2.862 | 13.511 | 40.465 | 78.406 | 31 | 2.72 | 0.69 |
| Na | 1 | 2.861 | 13.195 | 40.381 | 78.363 | 30 | 2.58 | 0.65 |
| Na | 1 | 2.835 | 13.341 | 40.412 | 78.379 | 30 | 2.63 | 0.66 |
| Na | 1 | 2.842 | 14.141 | 40.602 | 78.476 | 34 | 2.94 | 0.74 |
| Na | 1 | 2.859 | 13.816 | 40.513 | 78.430 | 32 | 2.80 | 0.70 |
| Ca | 1 | 2.834 | 16.943 | 41.467 | 78.918 | 87 | 2.53 | 0.64 |
| Cu | 1 | 2.401 | 8.980 | 39.644 | 77.992 | 44 | 0.52 | 0.13 |
| Cu | 1 | 2.364 | 9.098 | 39.767 | 78.055 | 50 | 0.59 | 0.15 |
| Cu | 1 | 2.385 | 9.330 | 39.724 | 78.033 | 48 | 0.57 | 0.14 |
| Cu | 1 | 2.371 | 9.942 | 39.949 | 78.147 | 60 | 0.70 | 0.18 |
| Cu | 1 | 2.364 | 9.344 | 39.864 | 78.105 | 55 | 0.65 | 0.16 |
| Cu | 1 | 2.367 | 9.127 | 39.805 | 78.074 | 52 | 0.62 | 0.16 |
| Cu | 1 | 2.418 | 8.950 | 39.644 | 77.992 | 44 | 0.52 | 0.13 |
| Cu | 1 | 2.417 | 8.393 | 39.603 | 77.971 | 42 | 0.49 | 0.12 |
| Cu | 1 | 2.387 | 9.220 | 39.714 | 78.027 | 48 | 0.56 | 0.14 |
| Br | 1 | 2.586 | 9.799 | 39.759 | 78.050 | 63 | 0.47 | 0.12 |
| Br | 1 | 2.452 | 10.063 | 39.862 | 78.103 | 69 | 0.52 | 0.13 |
| Br | 1 | 2.449 | 10.893 | 40.051 | 78.198 | 82 | 0.61 | 0.15 |
| Br | 1 | 2.429 | 9.846 | 39.868 | 78.105 | 70 | 0.52 | 0.13 |
| Br | 1 | 2.417 | 10.017 | 39.856 | 78.099 | 69 | 0.52 | 0.13 |
| Br | 1 | 2.630 | 8.994 | 39.582 | 77.960 | 51 | 0.38 | 0.10 |
| Br | 1 | 2.452 | 10.855 | 39.994 | 78.169 | 78 | 0.58 | 0.15 |
| Br | 1 | 2.451 | 9.677 | 39.948 | 78.148 | 75 | 0.56 | 0.14 |
| Br | 1 | 2.500 | 9.594 | 39.834 | 78.089 | 68 | 0.50 | 0.13 |
| Br | 1 | 2.466 | 10.109 | 39.849 | 78.096 | 69 | 0.51 | 0.13 |
| Br | 1 | 2.381 | 10.521 | 39.972 | 78.158 | 76 | 0.57 | 0.14 |
| Br | 1 | 2.494 | 9.969 | 39.932 | 78.139 | 74 | 0.55 | 0.14 |
| Br | 1 | 2.401 | 11.333 | 40.153 | 78.250 | 88 | 0.66 | 0.17 |
| Br | 1 | 2.373 | 10.489 | 39.898 | 78.120 | 72 | 0.54 | 0.13 |
| Br | 1 | 2.453 | 9.445 | 39.926 | 78.137 | 74 | 0.55 | 0.14 |
| Br | 1 | 2.417 | 9.798 | 39.833 | 78.087 | 68 | 0.50 | 0.13 |
| Br | 1 | 2.428 | 11.745 | 40.217 | 78.282 | 92 | 0.69 | 0.17 |
| Br | 1 | 2.387 | 10.384 | 39.882 | 78.112 | 71 | 0.53 | 0.13 |
| Br | 1 | 2.538 | 9.183 | 39.750 | 78.046 | 62 | 0.46 | 0.12 |
| Br | 1 | 2.364 | 9.648 | 39.849 | 78.096 | 69 | 0.51 | 0.13 |
| Br | 1 | 2.385 | 10.691 | 40.026 | 78.186 | 80 | 0.60 | 0.15 |
| Br | 1 | 2.367 | 10.956 | 40.002 | 78.173 | 78 | 0.59 | 0.15 |
| Br | 1 | 2.452 | 9.322 | 39.886 | 78.117 | 71 | 0.53 | 0.13 |
| Br | 1 | 2.371 | 10.853 | 39.998 | 78.171 | 78 | 0.58 | 0.15 |
| Br | 1 | 2.399 | 8.761 | 39.581 | 77.960 | 51 | 0.38 | 0.10 |
| Br | 1 | 2.442 | 9.508 | 39.698 | 78.019 | 59 | 0.44 | 0.11 |
| Br | 1 | 2.517 | 9.803 | 39.737 | 78.038 | 61 | 0.46 | 0.12 |
| Br | 1 | 2.364 | 9.818 | 39.810 | 78.076 | 66 | 0.49 | 0.12 |
| Br | 1 | 2.834 | 7.899 | 39.444 | 77.891 | 43 | 0.32 | 0.08 |
| Br | 1 | 2.532 | 9.909 | 39.810 | 78.076 | 66 | 0.49 | 0.12 |
| Br | 1 | 2.533 | 9.417 | 39.638 | 77.988 | 55 | 0.41 | 0.10 |
| Br | 1 | 2.444 | 9.916 | 39.940 | 78.143 | 75 | 0.56 | 0.14 |
| Br | 1 | 2.858 | 7.976 | 39.438 | 77.888 | 42 | 0.32 | 0.08 |
| Br | 1 | 2.437 | 10.439 | 39.923 | 78.133 | 73 | 0.55 | 0.14 |
| Br | 1 | 2.516 | 9.385 | 39.634 | 77.986 | 55 | 0.41 | 0.10 |
| Br | 1 | 2.459 | 10.699 | 40.015 | 78.180 | 79 | 0.59 | 0.15 |
| Pd | 1 | 2.452 | 14.135 | 40.993 | 78.681 | 191 | 0.80 | 0.20 |
| Pd | 1 | 2.444 | 14.250 | 41.039 | 78.705 | 195 | 0.81 | 0.21 |
| Hg | 1 | 2.562 | 6.399 | 39.301 | 77.820 | 84 | 0.10 | 0.03 |
| Hg | 1 | 2.538 | 6.482 | 39.330 | 77.834 | 89 | 0.11 | 0.03 |
| Hg | 1 | 2.451 | 6.913 | 39.542 | 77.944 | 124 | 0.15 | 0.04 |
| Hg | 1 | 2.453 | 6.730 | 39.472 | 77.908 | 112 | 0.13 | 0.03 |
| Hg | 1 | 2.500 | 6.450 | 39.397 | 77.869 | 100 | 0.12 | 0.03 |
| Hg | 1 | 2.573 | 6.460 | 39.322 | 77.830 | 87 | 0.10 | 0.03 |

### Limits

As a test, six supercells were drawn from the harmonic phonons' own distribution of displacements, with zero-point motion. This is the rms force that the harmonic constants miss in them, as a share of the whole, at the first of 100, 300 and 600 K where it passes 40%. A large share need not shift an element's mean frequency much.

| T (K) | All atoms of S6 | Na | Ca | Cu | Br | Pd | Hg |
| --- | --- | --- | --- | --- | --- | --- | --- |
| 100 | 36% | 27% | 26% | 56% | 35% | 15% | 26% |
| 300 | 52% | 43% | 34% | 66% | 50% | 22% | 63% |

The motion is harmonic, so the peaks are symmetric. These values have no error bar of their own. For these phonons DFT's structure of S6 was relaxed afresh in the learned potential, which changed it by 1.3% in volume and up to 0.82 Å in an atom's place. The phonons are those of the result, which can differ from the search's structure too. In S6 52% of the rms force at 300 K isn't harmonic, so its values at that temperature and above are rough. For Cu in S6 56% of the rms force isn't harmonic at 100 K, so that element's motion is rough from there. No separate long-range electric term is added to the phonons, so the splitting of longitudinal from transverse optical modes is missing at Γ and rough near it. The Cu–Br shell has no clear end, as the next distance after 3.109 Å is 3.468 Å. Neutrons are strongly absorbed by natural Hg, and that absorption is left out.

## Optical properties of Na9CaCu9Hg6Pd2Br36 in polymorph S6

It is one ordered structure, in space group P1.

#### Set-up

The cell has 63 atoms, and these vectors in Å, which fix the axes x, y and z and all fractional coordinates: a₁ = (11.9033, -0.0120, 0.0541); a₂ = (-4.3954, 11.6202, 0.0434); a₃ = (-3.7371, -5.6385, 12.3030). The ground state is that of r²SCAN+rVV10 in VASP, at 600 eV on a 3×2×2 mesh, with 580 valence electrons.

```
       N       E                     dE             d eps       ncg     rms          rms(c)
DAV:   1    -0.998067711724E+03   -0.99807E+03   -0.16420E+01  8265   0.227E+01    0.189E+01
DAV:   2    -0.100936243305E+04   -0.11295E+02   -0.29312E+02  8505   0.514E+01    0.499E+01
DAV:   3    -0.100212055607E+04    0.72419E+01   -0.54616E+01  8805   0.138E+01    0.226E+01
DAV:   4    -0.999066060038E+03    0.30545E+01   -0.68418E+00  9435   0.158E+01    0.159E+01
DAV:   5    -0.996920832325E+03    0.21452E+01   -0.26133E+01  8250   0.153E+01    0.678E+00
DAV:   6    -0.996782755737E+03    0.13808E+00   -0.27429E+00 10140   0.667E+00    0.439E+00
DAV:   7    -0.996587674493E+03    0.19508E+00   -0.42523E-01 10410   0.448E+00    0.320E+00
DAV:   8    -0.996464600150E+03    0.12307E+00   -0.22322E-01 10050   0.292E+00    0.245E+00
DAV:   9    -0.996376169326E+03    0.88431E-01   -0.11043E-01  9945   0.268E+00    0.159E+00
DAV:  10    -0.996327655256E+03    0.48514E-01   -0.13086E-01  9750   0.237E+00    0.684E-01
DAV:  11    -0.996325856065E+03    0.17992E-02   -0.73447E-02 10275   0.103E+00    0.389E-01
DAV:  12    -0.996324303809E+03    0.15523E-02   -0.91286E-03  7845   0.557E-01    0.269E-01
DAV:  13    -0.996323611481E+03    0.69233E-03   -0.44077E-03  9525   0.342E-01    0.163E-01
DAV:  14    -0.996323361325E+03    0.25016E-03   -0.11674E-03 10065   0.170E-01    0.987E-02
DAV:  15    -0.996323233327E+03    0.12800E-03   -0.41353E-04  8925   0.953E-02    0.602E-02
DAV:  16    -0.996323151474E+03    0.81853E-04   -0.24524E-04  7380   0.899E-02    0.380E-02
DAV:  17    -0.996323136454E+03    0.15020E-04   -0.71942E-05  5460   0.506E-02
   1 F= -.99632314E+03 E0= -.99632314E+03  d E =-.614085E-12
```

Its density was then held while many empty bands were found on other meshes. ε₂ is the sum of the squared dipoles of all the vertical transitions at each energy, broadened by Gaussians of 0.1 eV, since tetrahedra need too much memory in so large a cell. This treats electrons and holes as independent, so it has no excitons, no local fields and no transitions that need a phonon. These are the optical run's main settings.

```
ENCUT = 600
NBANDS = 754
ISMEAR = 0
SIGMA = 0.1
METAGGA = R2SCAN
LUSE_VDW = True
BPARAM = 11.95
CPARAM = 0.0093
ICHARG = 11
LOPTICS = True
OMEGAMAX = 120
NEDOS = 12001
CSHIFT = 1e-06
```

#### Convergence

On the 2×1×1 mesh VASP's real part begins with the static tensor:

```
  frequency dependent      REAL DIELECTRIC FUNCTION (independent particle, no local field effects) density-density
     E(ev)        X           Y           Z
    0.000000    6.445164    5.949226    5.973162
```

On the 3×2×2 mesh VASP's real part begins with the static tensor:

```
  frequency dependent      REAL DIELECTRIC FUNCTION (independent particle, no local field effects) density-density
     E(ev)        X           Y           Z
    0.000000    6.264338    5.202386    5.741339
```

| Mesh | Distinct points | Bands | Complete to (eV) | Least direct gap (eV) | ε₁(0) along x | Along y | Along z | Mean |
| --- | --- | --- | --- | --- | --- | --- | --- | --- |
| 2×1×1 | 2 | 780 | 23.68 | 0.312 | 6.397 | 5.909 | 5.912 | 6.073 |
| 3×2×2 | 8 | 780 | 23.51 | 0.312 | 6.196 | 5.120 | 5.671 | 5.662 |

A run is complete up to its top band's lowest level, measured from the valence top. VASP rounds the number of bands up to suit its processors, so two meshes can have unlike numbers. The finer mesh is the one used from here on. As a check, the static limit was also summed directly from the dipoles at the mesh's points, as ε = 1 + (8π e²/V) Σ w r²/ΔE, where r² is the squared dipole as a mean over x, y and z, with e² = 14.400 eV Å, V = 1707.69 Å³ and w each point's weight with its spins. That gives 5.664, against 5.736 from VASP. Up to 21 eV, where both runs are complete, this sum is 6.009 on the coarser mesh and 5.600 on the finer. The table shows how this sum and the oscillator strengths build up with the transitions' energy.

| Up to (eV) | ε₁(0) so far | Electrons' worth of strength |
| --- | --- | --- |
| 1 | 1.658 | 0.31 |
| 2 | 2.354 | 2.13 |
| 3 | 2.650 | 4.35 |
| 4 | 2.972 | 9.20 |
| 5 | 3.310 | 17.68 |
| 6 | 3.609 | 28.81 |
| 7 | 3.888 | 43.53 |
| 8 | 4.227 | 67.23 |
| 10 | 4.822 | 126.21 |
| 12 | 5.192 | 180.72 |
| 14 | 5.377 | 218.76 |
| 16 | 5.475 | 246.00 |
| 18 | 5.540 | 268.88 |
| 20 | 5.584 | 288.56 |
| 22 | 5.613 | 304.17 |
| 24 | 5.632 | 316.64 |
| 26 | 5.644 | 325.59 |
| 28 | 5.652 | 333.46 |
| 30 | 5.657 | 338.66 |
| all | 5.664 | 355.22 |

A complete set of bands would give about the cell's 580 electrons, so 225 are missing, all in transitions above 23.51 eV. One electron's strength at the energy ΔE adds (4π e² ħ²/mV)/ΔE² = 0.81 eV²/ΔE² to the static permittivity. So the permittivity here is too low, by at most 225 × 0.81/23.51² = 0.33, and by less as far as those transitions lie higher.

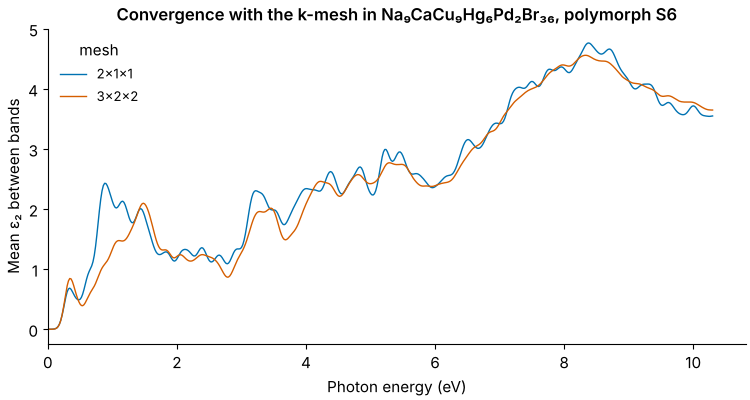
The mean ε₂ of transitions between bands on each k-mesh, as calculated, with no shift and no further smoothing.

#### The gap

The band edges were sought on the finer mesh and in a further run at the held density, at Γ and at the band edges' own points. These are VASP's levels in eV round the gap, where the edges and the least direct gap lie.

```
 k-point     2 :       0.3333    0.5000    0.0000
  band No.  band energies     occupation
    289       1.4320      2.00000
    290       1.6318      2.00000
    291       1.9670      0.00000
    292       2.0722      0.00000
 k-point     3 :       0.3333    0.0000    0.5000
  band No.  band energies     occupation
    289       1.4529      2.00000
    290       1.6154      2.00000
    291       1.9295      0.00000
    292       2.0737      0.00000
 k-point     1 :       0.0000    0.0000    0.0000
  band No.  band energies     occupation
    289       1.4400      2.00000
    290       1.6204      2.00000
    291       1.9323      0.00000
    292       2.0645      0.00000
```

So r²SCAN+rVV10 has the valence top at (0.333, 0.5, 0) and the conduction bottom at (0.333, 0, 0.5), and its gap is 1.9295 − 1.6318 = 0.298 eV. The least direct gap is 0.312 eV, at Γ.

A semilocal functional tends to make gaps too narrow, so the levels were calculated again in the hybrid HSE06. A gap needs fewer k-points than a spectrum does. It was run at 500 eV on a 2×2×1 mesh, with the band edges' own points added at no weight where the mesh lacks them. r²SCAN was run first with the same settings and no rVV10, to give the starting orbitals and a gap to compare with.

```
 k-point     4 :       0.5000    0.5000    0.0000
  band No.  band energies     occupation
    289       1.4578      2.00000
    290       1.6633      2.00000
    291       1.9907      0.00000
    292       2.0990      0.00000
 k-point     6 :       0.3333    0.0000    0.5000
  band No.  band energies     occupation
    289       1.4787      2.00000
    290       1.6450      2.00000
    291       1.9480      0.00000
    292       2.0944      0.00000
 k-point     1 :       0.0000    0.0000    0.0000
  band No.  band energies     occupation
    289       1.4666      2.00000
    290       1.6501      2.00000
    291       1.9504      0.00000
    292       2.0858      0.00000
```

Its gap is 1.9480 − 1.6633 = 0.285 eV, and its least direct gap among these few points 0.300 eV. The hybrid then took these settings and cycles.

```
ENCUT = 500
NBANDS = 304
GGA = PE
LHFCALC = True
HFSCREEN = 0.20787
PRECFOCK = Fast
```

```
       N       E                     dE             d eps       ncg     rms          rms(c)
DAV:   1    -0.200538295442E+03   -0.20054E+03   -0.75499E+00  5792   0.177E+01    0.382E+00
DAV:   2    -0.200605298811E+03   -0.67003E-01   -0.27068E+00  4976   0.114E+01    0.448E+00
DAV:   3    -0.200600008990E+03    0.52898E-02   -0.80791E-01  6512   0.429E+00    0.387E+00
DAV:   4    -0.200605079092E+03   -0.50701E-02   -0.16658E-01  4992   0.129E+00    0.311E+00
DAV:   5    -0.200595708323E+03    0.93708E-02   -0.35686E-02  4496   0.123E+00    0.207E+00
DAV:   6    -0.200593938235E+03    0.17701E-02   -0.19493E-02  4672   0.450E-01    0.142E+00
DAV:   7    -0.200592406193E+03    0.15320E-02   -0.10108E-03  2112   0.232E-01    0.106E+00
DAV:   8    -0.200591467110E+03    0.93908E-03   -0.17123E-03  2112   0.160E-01    0.775E-01
DAV:   9    -0.200591072209E+03    0.39490E-03   -0.10545E-03  2112   0.161E-01
   1 F= -.20059107E+03 E0= -.20059107E+03  d E =-.123500E-32
```

These are its levels at every point that was run.

```
 k-point     1 :       0.0000    0.0000    0.0000
  band No.  band energies     occupation
    289       0.5796      2.00000
    290       0.7543      2.00000
    291       2.1964      0.00000
    292       2.3830      0.00000
 k-point     2 :       0.5000    0.0000    0.0000
  band No.  band energies     occupation
    289       0.5706      2.00000
    290       0.7597      2.00000
    291       2.2185      0.00000
    292       2.4106      0.00000
 k-point     3 :       0.0000    0.5000    0.0000
  band No.  band energies     occupation
    289       0.5758      2.00000
    290       0.7606      2.00000
    291       2.2050      0.00000
    292       2.3774      0.00000
 k-point     4 :       0.5000    0.5000    0.0000
  band No.  band energies     occupation
    289       0.5881      2.00000
    290       0.7719      2.00000
    291       2.2289      0.00000
    292       2.4041      0.00000
 k-point     5 :       0.3333    0.5000    0.0000
  band No.  band energies     occupation
    289       0.5845      2.00000
    290       0.7687      2.00000
    291       2.2224      0.00000
    292       2.3975      0.00000
 k-point     6 :       0.3333    0.0000    0.5000
  band No.  band energies     occupation
    289       0.6026      2.00000
    290       0.7469      2.00000
    291       2.1947      0.00000
    292       2.3892      0.00000
```

The valence top lies at (0.5, 0.5, 0) and the conduction bottom at (0.333, 0, 0.5), so the gap is 2.1947 − 0.7719 = 1.423 eV. Among these points the least direct gap is 1.442 eV, at Γ. At the same settings the hybrid thus changes the gap by +1.138 eV. Those settings, with no rVV10, a lower cutoff and fewer points, take the gap from r²SCAN+rVV10's 0.298 to 0.285 eV, which no error bar here covers. Against the gap of the spectrum's own bands, HSE06's lies 1.4228 − 0.2977 = 1.1251 eV higher. Moving all their empty levels up by that puts their least direct gap at 0.312 + 1.125 = 1.44 eV.

For an error bar both were run again on a 1×1×1 mesh. First r²SCAN, then HSE06:

```
 k-point     2 :       0.3333    0.5000    0.0000
  band No.  band energies     occupation
    289       1.4716      2.00000
    290       1.6677      2.00000
    291       1.9734      0.00000
    292       2.0979      0.00000
 k-point     3 :       0.3333    0.0000    0.5000
  band No.  band energies     occupation
    289       1.4922      2.00000
    290       1.6512      2.00000
    291       1.9379      0.00000
    292       2.0979      0.00000
```

```
 k-point     2 :       0.3333    0.5000    0.0000
  band No.  band energies     occupation
    289       0.5929      2.00000
    290       0.7782      2.00000
    291       2.2175      0.00000
    292       2.4001      0.00000
 k-point     3 :       0.3333    0.0000    0.5000
  band No.  band energies     occupation
    289       0.6097      2.00000
    290       0.7555      2.00000
    291       2.1907      0.00000
    292       2.3925      0.00000
```

Here the gaps are 1.9379 − 1.6677 = 0.270 eV and 2.1907 − 0.7782 = 1.413 eV, so the hybrid's change is +1.142 eV. HSE06's gaps on the two meshes differ by |1.4228 − 1.4125| = 0.0103 eV.

Heavy atoms' orbitals make up part of the band edges, so r²SCAN was also run with spinors and spin–orbit coupling, self-consistently on a 1×1×1 mesh with the band edges' own points added. Without the coupling it gave edges that are already printed above. These are the edges with it, where each level holds one electron.

```
 k-point     2 :       0.3333    0.5000    0.0000
  band No.  band energies     occupation
    577       1.4812      1.00000
    578       1.4833      1.00000
    579       1.6759      1.00000
    580       1.6767      1.00000
    581       1.9767      0.00000
    582       1.9783      0.00000
    583       2.1021      0.00000
    584       2.1036      0.00000
 k-point     3 :       0.3333    0.0000    0.5000
  band No.  band energies     occupation
    577       1.5015      1.00000
    578       1.5037      1.00000
    579       1.6598      1.00000
    580       1.6607      1.00000
    581       1.9413      0.00000
    582       1.9428      0.00000
    583       2.1020      0.00000
    584       2.1038      0.00000
```

The gap goes from 1.9379 − 1.6677 = 0.270 eV to 1.9413 − 1.6767 = 0.265 eV, a change of -0.006 eV. Added to HSE06's gap, that gives 1.42 eV. The spectrum below leaves the coupling out.

#### Which transitions are allowed

A transition's oscillator strength along an axis is f = ΔE |r|² / (ħ²/2m), with r the dipole between its two states, read from VASP's file WAVEDER. It is added up over degenerate levels, for one spin. ħ²/2m is 3.810 eV Å². Here and below, physical constants are CODATA's. V1 is the highest filled band and C1 the lowest empty one. Here a transition counts as allowed if f reaches 0.05 along some axis, as forbidden if it stays under 0.001, and as weak in between. These are the lowest at the points of the further run, among those from at most the 11 highest filled bands to at most the 7 lowest empty ones, with r²SCAN+rVV10's own energies.

At Γ:

| ΔE (eV) | From | To | r² along x, y, z (Å²) | f along x | f along y | f along z | Kind |
| --- | --- | --- | --- | --- | --- | --- | --- |
| 0.312 | V1 (Cu d 80% and Br p 17%) | C1 (Pd d 51% and Br p 37%) | 0.3227, 0.0642, 0.1512 | 0.0264 | 0.0053 | 0.0124 | weak |
| 0.444 | V1 (Cu d 80% and Br p 17%) | C2 (Pd d 48% and Br p 38%) | 0.1117, 0.0053, 0.0696 | 0.0130 | 0.0006 | 0.0081 | weak |
| 0.492 | V2 (Cu d 75% and Br p 17%) | C1 (Pd d 51% and Br p 37%) | 0.0000, 0.0101, 0.0132 | 0.0000 | 0.0013 | 0.0017 | weak |
| 0.579 | V3 (Cu d 76% and Br p 19%) | C1 (Pd d 51% and Br p 37%) | 0.0050, 0.0727, 0.0049 | 0.0008 | 0.0110 | 0.0008 | weak |
| 0.614 | V1 (Cu d 80% and Br p 17%) | C3 (Br p 34%, Hg s 31% and Cu d 16%) | 0.0448, 0.0234, 0.5065 | 0.0072 | 0.0038 | 0.0817 | allowed |
| 0.624 | V2 (Cu d 75% and Br p 17%) | C2 (Pd d 48% and Br p 38%) | 0.0251, 0.0056, 0.0382 | 0.0041 | 0.0009 | 0.0063 | weak |
| 0.648 | V4 (Cu d 76% and Br p 16%) | C1 (Pd d 51% and Br p 37%) | 0.0113, 0.0496, 0.0446 | 0.0019 | 0.0084 | 0.0076 | weak |
| 0.672 | V5 (Cu d 77% and Br p 17%) | C1 (Pd d 51% and Br p 37%) | 0.0048, 0.0001, 0.0010 | 0.0008 | 0.0000 | 0.0002 | forbidden |
| 0.688 | V6 (Cu d 81% and Br p 14%) | C1 (Pd d 51% and Br p 37%) | 0.2054, 0.0264, 0.0023 | 0.0371 | 0.0048 | 0.0004 | weak |
| 0.711 | V3 (Cu d 76% and Br p 19%) | C2 (Pd d 48% and Br p 38%) | 0.0326, 0.0393, 0.0173 | 0.0061 | 0.0073 | 0.0032 | weak |
| 0.773 | V7 (Cu d 77% and Br p 16%) | C1 (Pd d 51% and Br p 37%) | 0.0010, 0.0691, 0.0387 | 0.0002 | 0.0140 | 0.0078 | weak |
| 0.780 | V4 (Cu d 76% and Br p 16%) | C2 (Pd d 48% and Br p 38%) | 0.0312, 0.0021, 0.0002 | 0.0064 | 0.0004 | 0.0001 | weak |

At (0.333, 0.5, 0):

| ΔE (eV) | From | To | r² along x, y, z (Å²) | f along x | f along y | f along z | Kind |
| --- | --- | --- | --- | --- | --- | --- | --- |
| 0.335 | V1 (Cu d 79% and Br p 17%) | C1 (Pd d 49% and Br p 37%) | 0.3808, 0.0042, 0.1348 | 0.0335 | 0.0004 | 0.0119 | weak |
| 0.440 | V1 (Cu d 79% and Br p 17%) | C2 (Pd d 50% and Br p 38%) | 0.0220, 0.0501, 0.0050 | 0.0025 | 0.0058 | 0.0006 | weak |
| 0.535 | V2 (Cu d 73% and Br p 18%) | C1 (Pd d 49% and Br p 37%) | 0.0112, 0.0024, 0.0066 | 0.0016 | 0.0003 | 0.0009 | weak |
| 0.630 | V3 (Cu d 77% and Br p 18%) | C1 (Pd d 49% and Br p 37%) | 0.0034, 0.0008, 0.0166 | 0.0006 | 0.0001 | 0.0027 | weak |
| 0.640 | V2 (Cu d 73% and Br p 18%) | C2 (Pd d 50% and Br p 38%) | 0.0028, 0.0019, 0.0430 | 0.0005 | 0.0003 | 0.0072 | weak |
| 0.685 | V4 (Cu d 70% and Br p 18%) | C1 (Pd d 49% and Br p 37%) | 0.1103, 0.0109, 0.0185 | 0.0198 | 0.0020 | 0.0033 | weak |
| 0.735 | V3 (Cu d 77% and Br p 18%) | C2 (Pd d 50% and Br p 38%) | 0.0049, 0.0140, 0.0410 | 0.0009 | 0.0027 | 0.0079 | weak |
| 0.737 | V5 (Cu d 82% and Br p 15%) | C1 (Pd d 49% and Br p 37%) | 0.0022, 0.0025, 0.0493 | 0.0004 | 0.0005 | 0.0095 | weak |
| 0.751 | V6 (Cu d 80% and Br p 14%) | C1 (Pd d 49% and Br p 37%) | 0.0627, 0.0142, 0.0011 | 0.0123 | 0.0028 | 0.0002 | weak |
| 0.790 | V4 (Cu d 70% and Br p 18%) | C2 (Pd d 50% and Br p 38%) | 0.0025, 0.0024, 0.0194 | 0.0005 | 0.0005 | 0.0040 | weak |
| 0.824 | V7 (Cu d 84% and Br p 12%) | C1 (Pd d 49% and Br p 37%) | 0.0680, 0.0092, 0.0037 | 0.0147 | 0.0020 | 0.0008 | weak |
| 0.831 | V8 (Cu d 77% and Br p 17%) | C1 (Pd d 49% and Br p 37%) | 0.0068, 0.0069, 0.0007 | 0.0015 | 0.0015 | 0.0002 | weak |

At (0.333, 0, 0.5):

| ΔE (eV) | From | To | r² along x, y, z (Å²) | f along x | f along y | f along z | Kind |
| --- | --- | --- | --- | --- | --- | --- | --- |
| 0.314 | V1 (Cu d 80% and Br p 17%) | C1 (Pd d 51% and Br p 37%) | 0.3090, 0.0933, 0.0133 | 0.0255 | 0.0077 | 0.0011 | weak |
| 0.458 | V1 (Cu d 80% and Br p 17%) | C2 (Pd d 48% and Br p 38%) | 0.2044, 0.0687, 0.0841 | 0.0246 | 0.0083 | 0.0101 | weak |
| 0.477 | V2 (Cu d 73% and Br p 18%) | C1 (Pd d 51% and Br p 37%) | 0.0237, 0.0121, 0.0378 | 0.0030 | 0.0015 | 0.0047 | weak |
| 0.583 | V3 (Cu d 78% and Br p 18%) | C1 (Pd d 51% and Br p 37%) | 0.0134, 0.1279, 0.0083 | 0.0021 | 0.0196 | 0.0013 | weak |
| 0.616 | V4 (Cu d 75% and Br p 17%) | C1 (Pd d 51% and Br p 37%) | 0.0210, 0.0083, 0.0003 | 0.0034 | 0.0013 | 0.0001 | weak |
| 0.621 | V2 (Cu d 73% and Br p 18%) | C2 (Pd d 48% and Br p 38%) | 0.0043, 0.0351, 0.0681 | 0.0007 | 0.0057 | 0.0111 | weak |
| 0.671 | V5 (Cu d 80% and Br p 16%) | C1 (Pd d 51% and Br p 37%) | 0.0364, 0.0028, 0.0328 | 0.0064 | 0.0005 | 0.0058 | weak |
| 0.700 | V6 (Cu d 78% and Br p 14%) | C1 (Pd d 51% and Br p 37%) | 0.0017, 0.0050, 0.0348 | 0.0003 | 0.0009 | 0.0064 | weak |
| 0.727 | V3 (Cu d 78% and Br p 18%) | C2 (Pd d 48% and Br p 38%) | 0.0076, 0.0137, 0.0038 | 0.0015 | 0.0026 | 0.0007 | weak |
| 0.760 | V4 (Cu d 75% and Br p 17%) | C2 (Pd d 48% and Br p 38%) | 0.0277, 0.0276, 0.0221 | 0.0055 | 0.0055 | 0.0044 | weak |
| 0.767 | V7 (Cu d 76% and Br p 16%) | C1 (Pd d 51% and Br p 37%) | 0.0171, 0.1205, 0.0030 | 0.0034 | 0.0243 | 0.0006 | weak |
| 0.812 | V8 (Cu d 81% and Br p 14%) | C1 (Pd d 51% and Br p 37%) | 0.0006, 0.0020, 0.0140 | 0.0001 | 0.0004 | 0.0030 | weak |

The lowest transition, at Γ, goes from Cu d 80% and Br p 17% to Pd d 51% and Br p 37%. It is weak, with f = 0.026 along x. The lowest allowed one at the points listed lies 0.302 eV higher, at Γ.

#### The spectrum

These are rows of VASP's imaginary part, every 0.1 eV and then every 0.5, on the 3×2×2 mesh, from just under the gap, before any shift.

```
  frequency dependent IMAGINARY DIELECTRIC FUNCTION (independent particle, no local field effects) density-density
     E(ev)      X         Y         Z
    0.100000    0.037235    0.060465    0.022470
    0.200000    0.311139    0.085296    0.130758
    0.300000    1.386231    0.268522    0.570626
    0.400000    1.123342    0.414164    0.658847
    0.500000    0.445091    0.374258    0.490824
    0.600000    0.484086    0.362438    0.618600
    0.700000    0.843626    0.502386    0.693707
    0.800000    1.120285    0.861506    0.792418
    0.900000    1.481447    1.058332    0.841877
    1.000000    2.036645    1.183567    0.780458
    1.100000    2.195252    1.354510    0.827457
    1.200000    1.904890    1.478840    1.062371
    1.300000    2.028042    1.594070    1.365203
    1.400000    2.847622    1.557156    1.440330
    1.500000    2.956663    1.514859    1.782917
    1.600000    1.922086    1.470738    2.033464
    1.700000    1.379064    1.256366    1.613933
    1.800000    1.516065    1.083402    1.377761
    1.900000    1.459377    0.946236    1.321088
    2.000000    1.364749    0.786019    1.485163
    2.100000    1.260561    0.918152    1.464815
    2.200000    1.049395    0.952829    1.385909
    2.300000    1.039116    0.888828    1.625359
    2.400000    1.198108    0.936516    1.604470
    2.500000    1.373373    0.908128    1.342074
    2.600000    1.223448    0.814824    1.399584
    2.700000    0.905878    0.633230    1.396597
    2.800000    0.820258    0.609750    1.167539
    2.900000    1.059118    0.782043    1.344238
    3.000000    1.393758    0.980151    1.462553
    3.100000    1.772975    1.306969    1.516439
    3.200000    1.972268    1.959899    1.684844
    3.300000    1.841532    2.184923    1.844664
    3.400000    1.838250    1.927931    2.160761
    3.500000    1.911180    1.520671    2.498087
    3.600000    1.590341    1.210028    2.119129
    3.700000    1.438890    1.323157    1.702611
    3.800000    1.618437    1.486628    1.715124
    3.900000    1.877577    1.644025    1.909112
    4.000000    2.163746    1.828517    2.252687
    4.100000    2.293069    2.089026    2.543479
    4.200000    2.428218    2.225261    2.692336
    4.300000    2.517361    2.139263    2.672175
    4.400000    2.485357    1.968530    2.683938
    4.500000    2.332596    1.779785    2.543446
    4.600000    2.496135    1.656326    2.729790
    4.700000    2.820526    1.663149    2.919038
    4.800000    2.951877    1.718852    3.027578
    4.900000    2.732855    1.635804    3.105541
    5.000000    2.457781    1.637699    3.193220
    5.100000    2.601152    1.733215    3.116281
    5.200000    2.802923    1.762048    3.462101
    5.300000    2.860224    1.788485    3.649277
    5.400000    2.691369    1.924539    3.589548
    5.500000    2.452745    2.113382    3.674118
    5.600000    2.328420    2.050395    3.486820
    5.700000    2.241548    1.885412    3.263207
    5.800000    2.268968    1.887478    3.007796
    5.900000    2.201627    2.020265    2.906073
    6.000000    2.117602    2.079230    2.961738
    6.100000    2.174587    2.142601    2.975874
    6.200000    2.280589    2.260673    2.804796
    6.300000    2.361986    2.489302    2.784309
    6.400000    2.547011    2.821757    2.836998
    6.500000    2.730618    3.064275    2.863555
    6.600000    2.859238    3.184583    3.000245
    6.700000    3.080570    3.074439    3.121759
    6.800000    3.280389    3.127323    3.287795
    6.900000    3.352713    3.210429    3.349119
    7.000000    3.497452    3.369297    3.410191
    7.100000    3.757461    3.576387    3.500874
    7.200000    3.837851    3.814520    3.576775
    7.300000    3.817548    3.981036    3.737419
    7.400000    3.784764    4.153476    3.891686
    7.500000    3.859963    4.181893    3.987873
    7.600000    3.982969    4.162210    4.025275
    7.700000    4.137486    4.285979    4.080181
    7.800000    4.308030    4.404948    4.157317
    7.900000    4.384959    4.467278    4.219224
    8.000000    4.426607    4.546552    4.207220
    8.100000    4.483695    4.487705    4.209030
    8.200000    4.524829    4.498380    4.427937
    8.300000    4.553371    4.580361    4.522547
    8.400000    4.599986    4.611670    4.398154
    8.500000    4.491145    4.512185    4.448934
    8.600000    4.468982    4.454423    4.460558
    8.700000    4.428292    4.413176    4.432721
    8.800000    4.284084    4.363567    4.327501
    8.900000    4.269330    4.318184    4.011938
    9.000000    4.193568    4.391375    3.822165
    9.100000    4.082625    4.376892    3.836138
    9.200000    4.073100    4.322409    3.828691
    9.300000    4.065994    4.250239    3.741138
    9.400000    4.080353    4.108857    3.699968
    9.500000    4.064151    4.005660    3.577537
    9.600000    4.042238    4.009104    3.614046
    9.700000    3.982297    3.909272    3.667907
    9.800000    3.887398    3.813471    3.669079
    9.900000    3.894731    3.818075    3.621724
   10.000000    3.856468    3.849276    3.613019
   10.100000    3.771418    3.797827    3.581329
   10.200000    3.667071    3.774172    3.556744
   10.300000    3.619616    3.767990    3.574397
   10.500000    3.505896    3.517281    3.432243
   11.000000    3.278738    3.378720    3.046811
   11.500000    2.859448    2.903927    2.756523
   12.000000    2.481834    2.538384    2.504899
   12.500000    2.179961    2.214212    2.136450
   13.000000    1.834594    1.791381    1.779033
   13.500000    1.599816    1.534024    1.549107
   14.000000    1.387075    1.392057    1.383405
   14.500000    1.231616    1.285350    1.265972
   15.000000    1.139233    1.151706    1.141964
   15.500000    1.052860    1.017911    1.033752
   16.000000    0.945993    0.931355    0.996236
   16.500000    0.885737    0.912375    0.911361
   17.000000    0.860848    0.857236    0.887923
   17.500000    0.768405    0.807790    0.772294
   18.000000    0.713297    0.781891    0.717468
   18.500000    0.670942    0.736931    0.693245
   19.000000    0.641817    0.683799    0.639931
   19.500000    0.598787    0.642087    0.606575
   20.000000    0.558377    0.581528    0.559507
   20.500000    0.513248    0.526156    0.489746
   21.000000    0.480069    0.481163    0.456801
   21.500000    0.429202    0.445149    0.424868
   22.000000    0.392553    0.407715    0.378078
   22.500000    0.364083    0.386714    0.365503
   23.000000    0.337757    0.349140    0.337092
   23.500000    0.318778    0.326284    0.321118
```

Every transition under 30 eV was moved up by the 1.125 eV that brings the gap to HSE06's, with its dipole kept, and ε₁ was found again. That takes the mean static permittivity from 5.66 to 4.40, with principal values from 4.07 to 4.68.

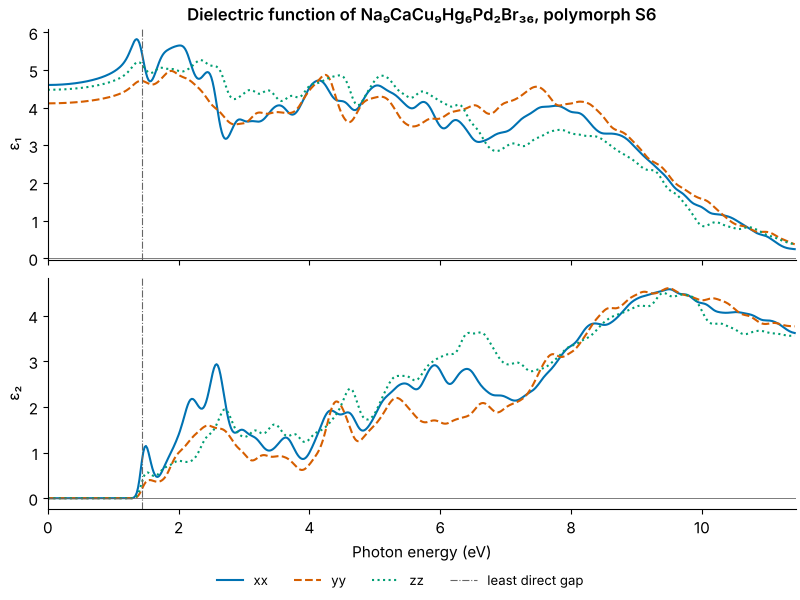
The real (top) and imaginary (bottom) diagonal parts of the dielectric tensor from independent transitions in r²SCAN+rVV10, moved up by 1.13 eV to HSE06's gap, smoothed by 0.05 eV.

The table gives the tensor that results, in the axes above, each value as a mean over 0.02 eV. The complex index is n + ik = √ε, the absorption coefficient is α = 4πk/λ, and the reflectance face on is |(√ε − 1)/(√ε + 1)|². In the table n, k and α are those of the mean of the tensor's diagonal, and R is the mean over its three principal polarisations.

| Energy (eV) | ε₁ xx | ε₁ yy | ε₁ zz | ε₁ xy | ε₁ xz | ε₁ yz | ε₂ xx | ε₂ yy | ε₂ zz | ε₂ xy | ε₂ xz | ε₂ yz | n | k | α (1/µm) | R (%) |
| --- | --- | --- | --- | --- | --- | --- | --- | --- | --- | --- | --- | --- | --- | --- | --- | --- |
| 0.0 | 4.60 | 4.12 | 4.48 | 0.07 | -0.09 | -0.13 | 0.00 | 0.00 | 0.00 | 0.00 | 0.00 | 0.00 | 2.097 | 0.000 | 0.00 | 12.5 |
| 0.5 | 4.67 | 4.16 | 4.52 | 0.07 | -0.11 | -0.14 | 0.00 | 0.00 | 0.00 | 0.00 | 0.00 | 0.00 | 2.109 | 0.000 | 0.00 | 12.7 |
| 0.6 | 4.70 | 4.17 | 4.55 | 0.07 | -0.11 | -0.14 | 0.00 | 0.00 | 0.00 | 0.00 | 0.00 | 0.00 | 2.115 | 0.000 | 0.00 | 12.8 |
| 0.7 | 4.74 | 4.20 | 4.57 | 0.07 | -0.12 | -0.14 | 0.00 | 0.00 | 0.00 | 0.00 | 0.00 | 0.00 | 2.122 | 0.000 | 0.00 | 12.9 |
| 0.8 | 4.79 | 4.23 | 4.61 | 0.07 | -0.13 | -0.14 | 0.00 | 0.00 | 0.00 | 0.00 | 0.00 | 0.00 | 2.131 | 0.000 | 0.00 | 13.0 |
| 0.9 | 4.86 | 4.26 | 4.65 | 0.06 | -0.15 | -0.14 | 0.00 | 0.00 | 0.00 | 0.00 | 0.00 | 0.00 | 2.143 | 0.000 | 0.00 | 13.2 |
| 1.0 | 4.94 | 4.31 | 4.71 | 0.06 | -0.17 | -0.14 | 0.00 | 0.00 | 0.00 | 0.00 | 0.00 | 0.00 | 2.157 | 0.000 | 0.00 | 13.4 |
| 1.1 | 5.07 | 4.37 | 4.78 | 0.05 | -0.20 | -0.14 | 0.00 | 0.00 | 0.00 | 0.00 | 0.00 | 0.00 | 2.177 | 0.000 | 0.00 | 13.7 |
| 1.2 | 5.27 | 4.45 | 4.89 | 0.02 | -0.28 | -0.13 | 0.00 | 0.00 | 0.00 | 0.00 | 0.00 | 0.00 | 2.207 | 0.000 | 0.00 | 14.1 |
| 1.3 | 5.70 | 4.59 | 5.10 | -0.04 | -0.47 | -0.10 | 0.00 | 0.00 | 0.00 | 0.00 | 0.00 | 0.00 | 2.266 | 0.000 | 0.00 | 14.9 |
| 1.4 | 5.91 | 4.74 | 5.27 | 0.00 | -0.51 | -0.12 | 0.00 | 0.00 | 0.00 | 0.00 | 0.00 | 0.00 | 2.304 | 0.000 | 0.00 | 15.5 |
| 1.5 | 4.78 | 4.68 | 4.97 | 0.33 | 0.21 | -0.31 | 1.38 | 0.40 | 0.64 | -0.13 | -0.72 | 0.12 | 2.201 | 0.183 | 2.79 | 14.6 |
| 1.6 | 4.67 | 4.59 | 4.90 | 0.12 | 0.33 | -0.31 | 0.56 | 0.39 | 0.47 | 0.16 | -0.21 | -0.01 | 2.175 | 0.109 | 1.77 | 13.8 |
| 1.7 | 5.24 | 4.70 | 5.09 | -0.06 | 0.16 | -0.29 | 0.42 | 0.35 | 0.53 | -0.01 | -0.09 | -0.05 | 2.240 | 0.096 | 1.66 | 14.7 |
| 1.8 | 5.51 | 4.90 | 5.02 | -0.04 | 0.14 | -0.23 | 0.77 | 0.44 | 0.70 | -0.14 | -0.08 | -0.07 | 2.273 | 0.140 | 2.56 | 15.3 |
| 1.9 | 5.60 | 5.01 | 5.05 | -0.01 | 0.05 | -0.21 | 1.04 | 0.78 | 0.75 | -0.28 | 0.02 | -0.02 | 2.293 | 0.187 | 3.59 | 15.7 |
| 2.0 | 5.65 | 4.86 | 4.96 | 0.25 | -0.02 | -0.31 | 1.37 | 1.01 | 0.84 | -0.37 | -0.10 | 0.04 | 2.283 | 0.235 | 4.76 | 15.7 |
| 2.1 | 5.64 | 4.80 | 4.97 | 0.35 | 0.08 | -0.37 | 1.87 | 1.13 | 0.79 | -0.18 | -0.07 | -0.05 | 2.283 | 0.277 | 5.89 | 15.8 |
| 2.2 | 5.06 | 4.70 | 5.09 | 0.36 | 0.01 | -0.42 | 2.27 | 1.33 | 0.81 | -0.22 | 0.07 | -0.05 | 2.248 | 0.326 | 7.28 | 15.7 |
| 2.3 | 4.69 | 4.54 | 5.28 | 0.62 | -0.24 | -0.52 | 1.99 | 1.45 | 0.97 | -0.20 | 0.02 | -0.24 | 2.223 | 0.331 | 7.72 | 15.4 |
| 2.4 | 4.92 | 4.34 | 5.23 | 0.80 | -0.22 | -0.38 | 1.94 | 1.59 | 1.32 | 0.25 | -0.32 | -0.35 | 2.228 | 0.363 | 8.83 | 15.4 |
| 2.5 | 4.97 | 4.07 | 5.09 | 0.41 | 0.02 | -0.41 | 2.63 | 1.58 | 1.41 | 0.68 | -0.33 | -0.37 | 2.211 | 0.424 | 10.74 | 15.7 |
| 2.6 | 3.83 | 3.95 | 5.13 | -0.14 | 0.08 | -0.32 | 3.11 | 1.52 | 1.66 | 0.57 | -0.27 | -0.63 | 2.131 | 0.491 | 12.95 | 15.6 |
| 2.7 | 3.06 | 3.74 | 4.70 | -0.29 | 0.12 | 0.06 | 2.16 | 1.51 | 2.04 | 0.07 | -0.25 | -0.65 | 2.014 | 0.473 | 12.94 | 13.7 |
| 2.8 | 3.34 | 3.56 | 4.20 | 0.01 | 0.18 | 0.21 | 1.45 | 1.32 | 1.74 | -0.22 | -0.21 | -0.37 | 1.962 | 0.383 | 10.87 | 12.1 |
| 2.9 | 3.74 | 3.56 | 4.25 | 0.29 | 0.17 | 0.15 | 1.44 | 1.10 | 1.42 | -0.10 | -0.15 | -0.19 | 1.990 | 0.332 | 9.75 | 12.1 |
| 3.0 | 3.62 | 3.57 | 4.37 | 0.29 | 0.20 | 0.04 | 1.52 | 1.00 | 1.32 | 0.02 | -0.16 | -0.14 | 1.990 | 0.322 | 9.78 | 12.0 |
| 3.1 | 3.66 | 3.70 | 4.52 | 0.38 | 0.20 | -0.02 | 1.36 | 0.80 | 1.42 | 0.08 | -0.07 | -0.15 | 2.012 | 0.297 | 9.32 | 12.1 |
| 3.2 | 3.62 | 3.89 | 4.35 | 0.36 | 0.17 | -0.02 | 1.31 | 0.88 | 1.51 | 0.26 | -0.09 | -0.18 | 2.012 | 0.307 | 9.94 | 12.2 |
| 3.3 | 3.67 | 3.85 | 4.42 | 0.22 | 0.20 | 0.00 | 1.10 | 0.97 | 1.37 | 0.33 | -0.05 | -0.13 | 2.015 | 0.284 | 9.51 | 12.1 |
| 3.4 | 3.91 | 3.84 | 4.49 | 0.12 | 0.14 | -0.11 | 1.02 | 0.90 | 1.57 | 0.32 | -0.04 | -0.08 | 2.039 | 0.285 | 9.82 | 12.5 |
| 3.5 | 4.07 | 3.90 | 4.24 | 0.06 | 0.17 | -0.20 | 1.15 | 0.93 | 1.64 | 0.24 | -0.09 | -0.23 | 2.040 | 0.304 | 10.77 | 12.6 |
| 3.6 | 4.05 | 3.86 | 4.15 | 0.11 | 0.20 | -0.08 | 1.34 | 0.92 | 1.40 | 0.26 | -0.05 | -0.36 | 2.028 | 0.300 | 10.95 | 12.5 |
| 3.7 | 3.80 | 3.85 | 4.34 | -0.01 | 0.22 | 0.10 | 1.30 | 0.85 | 1.35 | 0.29 | -0.04 | -0.30 | 2.020 | 0.289 | 10.84 | 12.3 |
| 3.8 | 3.85 | 3.92 | 4.26 | -0.02 | 0.22 | 0.06 | 0.97 | 0.68 | 1.44 | 0.18 | -0.01 | -0.11 | 2.018 | 0.255 | 9.82 | 12.1 |
| 3.9 | 4.18 | 4.20 | 4.32 | 0.02 | 0.24 | -0.11 | 0.82 | 0.59 | 1.20 | 0.20 | -0.02 | -0.17 | 2.068 | 0.210 | 8.31 | 12.6 |
| 4.0 | 4.56 | 4.48 | 4.62 | -0.03 | 0.33 | -0.04 | 0.98 | 0.73 | 1.29 | 0.23 | 0.06 | -0.30 | 2.146 | 0.233 | 9.45 | 13.8 |
| 4.1 | 4.72 | 4.64 | 4.64 | -0.12 | 0.25 | 0.03 | 1.31 | 0.93 | 1.45 | 0.20 | 0.20 | -0.22 | 2.179 | 0.282 | 11.72 | 14.5 |
| 4.2 | 4.73 | 4.86 | 4.70 | -0.17 | 0.15 | -0.04 | 1.68 | 1.20 | 1.50 | 0.10 | 0.19 | -0.22 | 2.208 | 0.330 | 14.06 | 15.1 |
| 4.3 | 4.43 | 4.87 | 4.80 | -0.18 | 0.11 | -0.06 | 1.96 | 1.81 | 1.63 | -0.03 | 0.14 | -0.23 | 2.206 | 0.408 | 17.78 | 15.5 |
| 4.4 | 4.18 | 4.29 | 4.84 | -0.06 | 0.18 | -0.18 | 1.88 | 2.19 | 1.81 | -0.20 | 0.14 | -0.33 | 2.155 | 0.454 | 20.27 | 15.1 |
| 4.5 | 4.19 | 3.79 | 4.88 | 0.13 | 0.17 | -0.09 | 1.81 | 2.00 | 2.06 | -0.19 | 0.26 | -0.62 | 2.122 | 0.462 | 21.07 | 14.8 |
| 4.6 | 4.07 | 3.56 | 4.60 | 0.23 | 0.05 | 0.31 | 1.93 | 1.63 | 2.46 | -0.11 | 0.32 | -0.70 | 2.076 | 0.483 | 22.54 | 14.5 |
| 4.7 | 3.87 | 3.76 | 4.03 | 0.30 | -0.11 | 0.54 | 1.69 | 1.23 | 2.27 | -0.02 | 0.26 | -0.37 | 2.018 | 0.429 | 20.43 | 13.3 |
| 4.8 | 4.14 | 4.12 | 4.13 | 0.30 | -0.11 | 0.46 | 1.43 | 1.27 | 1.76 | 0.09 | 0.13 | -0.15 | 2.064 | 0.361 | 17.57 | 13.3 |
| 4.9 | 4.44 | 4.22 | 4.45 | 0.25 | -0.07 | 0.34 | 1.56 | 1.47 | 1.71 | 0.15 | 0.09 | -0.10 | 2.124 | 0.372 | 18.46 | 14.1 |
| 5.0 | 4.60 | 4.27 | 4.75 | 0.22 | -0.04 | 0.36 | 1.80 | 1.60 | 1.83 | 0.16 | 0.11 | -0.11 | 2.168 | 0.402 | 20.38 | 15.0 |
| 5.1 | 4.57 | 4.31 | 4.87 | 0.25 | -0.10 | 0.37 | 2.11 | 1.78 | 2.17 | 0.14 | 0.09 | 0.00 | 2.190 | 0.461 | 23.84 | 15.6 |
| 5.2 | 4.44 | 4.24 | 4.81 | 0.27 | -0.07 | 0.29 | 2.26 | 2.03 | 2.47 | 0.21 | 0.05 | 0.06 | 2.182 | 0.516 | 27.21 | 16.0 |
| 5.3 | 4.37 | 3.98 | 4.58 | 0.30 | -0.07 | 0.23 | 2.39 | 2.22 | 2.70 | 0.26 | 0.03 | 0.08 | 2.152 | 0.566 | 30.39 | 16.0 |
| 5.4 | 4.20 | 3.68 | 4.40 | 0.25 | -0.03 | 0.18 | 2.51 | 2.17 | 2.67 | 0.40 | -0.01 | 0.09 | 2.105 | 0.582 | 31.83 | 15.6 |
| 5.5 | 4.02 | 3.54 | 4.28 | 0.09 | 0.03 | 0.09 | 2.52 | 2.00 | 2.70 | 0.42 | 0.03 | 0.09 | 2.070 | 0.582 | 32.43 | 15.2 |
| 5.6 | 3.96 | 3.49 | 4.26 | 0.05 | 0.03 | 0.08 | 2.37 | 1.83 | 2.55 | 0.29 | 0.10 | 0.01 | 2.051 | 0.549 | 31.14 | 14.6 |
| 5.7 | 4.16 | 3.56 | 4.46 | 0.15 | -0.05 | 0.08 | 2.42 | 1.68 | 2.66 | 0.26 | 0.16 | 0.02 | 2.086 | 0.541 | 31.24 | 14.9 |
| 5.8 | 4.14 | 3.69 | 4.39 | 0.26 | -0.17 | 0.00 | 2.74 | 1.65 | 2.90 | 0.41 | 0.11 | -0.02 | 2.100 | 0.580 | 34.07 | 15.5 |
| 5.9 | 3.83 | 3.71 | 4.28 | 0.07 | -0.17 | 0.02 | 2.96 | 1.72 | 3.01 | 0.62 | -0.02 | -0.17 | 2.079 | 0.617 | 36.87 | 15.7 |
| 6.0 | 3.46 | 3.69 | 4.17 | -0.13 | -0.10 | 0.20 | 2.82 | 1.66 | 3.09 | 0.50 | -0.08 | -0.23 | 2.039 | 0.619 | 37.67 | 15.4 |
| 6.1 | 3.45 | 3.82 | 4.08 | -0.10 | -0.06 | 0.31 | 2.50 | 1.62 | 3.16 | 0.41 | -0.06 | -0.10 | 2.035 | 0.596 | 36.86 | 15.1 |
| 6.2 | 3.70 | 3.90 | 3.99 | -0.09 | -0.04 | 0.32 | 2.52 | 1.71 | 3.13 | 0.48 | -0.12 | -0.05 | 2.055 | 0.598 | 37.55 | 15.3 |
| 6.3 | 3.63 | 3.93 | 4.14 | -0.22 | 0.11 | 0.40 | 2.76 | 1.75 | 3.33 | 0.52 | -0.09 | 0.06 | 2.073 | 0.630 | 40.24 | 15.9 |
| 6.4 | 3.43 | 3.97 | 3.82 | -0.35 | 0.10 | 0.31 | 2.86 | 1.79 | 3.66 | 0.45 | 0.08 | 0.24 | 2.048 | 0.675 | 43.81 | 16.3 |
| 6.5 | 3.14 | 4.08 | 3.54 | -0.41 | -0.03 | 0.19 | 2.77 | 1.88 | 3.59 | 0.33 | 0.10 | 0.23 | 2.014 | 0.682 | 44.91 | 16.0 |
| 6.6 | 3.07 | 4.02 | 3.37 | -0.40 | -0.06 | 0.16 | 2.50 | 2.09 | 3.65 | 0.24 | 0.03 | 0.28 | 1.991 | 0.689 | 46.10 | 15.8 |
| 6.7 | 3.14 | 3.85 | 3.02 | -0.43 | -0.07 | 0.02 | 2.36 | 2.08 | 3.57 | 0.15 | 0.03 | 0.29 | 1.950 | 0.685 | 46.51 | 15.3 |
| 6.8 | 3.24 | 3.83 | 2.86 | -0.33 | -0.11 | -0.04 | 2.25 | 1.92 | 3.32 | 0.04 | -0.06 | 0.19 | 1.931 | 0.646 | 44.53 | 14.6 |
| 6.9 | 3.33 | 4.03 | 2.84 | -0.26 | 0.02 | -0.01 | 2.26 | 1.86 | 3.06 | 0.07 | -0.09 | 0.15 | 1.944 | 0.615 | 43.03 | 14.4 |
| 7.0 | 3.35 | 4.15 | 2.97 | -0.28 | 0.01 | -0.01 | 2.23 | 2.00 | 2.93 | 0.07 | 0.00 | 0.17 | 1.964 | 0.607 | 43.08 | 14.5 |
| 7.1 | 3.45 | 4.18 | 3.07 | -0.24 | -0.04 | -0.10 | 2.14 | 2.06 | 2.94 | 0.02 | -0.05 | 0.19 | 1.982 | 0.601 | 43.22 | 14.6 |
| 7.2 | 3.64 | 4.27 | 3.01 | -0.17 | 0.00 | -0.19 | 2.14 | 2.12 | 2.99 | 0.04 | -0.08 | 0.07 | 2.001 | 0.604 | 44.11 | 14.9 |
| 7.3 | 3.77 | 4.40 | 2.96 | -0.18 | 0.04 | -0.11 | 2.26 | 2.22 | 2.85 | 0.13 | -0.09 | -0.07 | 2.019 | 0.605 | 44.76 | 15.1 |
| 7.4 | 3.86 | 4.54 | 3.13 | -0.29 | 0.11 | 0.01 | 2.34 | 2.42 | 2.76 | 0.13 | -0.07 | -0.06 | 2.053 | 0.611 | 45.81 | 15.5 |
| 7.5 | 4.00 | 4.57 | 3.21 | -0.33 | 0.15 | 0.06 | 2.48 | 2.73 | 2.84 | 0.04 | -0.01 | -0.01 | 2.084 | 0.643 | 48.91 | 16.1 |
| 7.6 | 4.02 | 4.45 | 3.29 | -0.30 | 0.15 | 0.08 | 2.69 | 3.01 | 2.85 | -0.03 | 0.11 | 0.09 | 2.094 | 0.680 | 52.40 | 16.6 |
| 7.7 | 4.04 | 4.21 | 3.38 | -0.27 | 0.04 | -0.02 | 2.82 | 3.19 | 2.97 | -0.09 | 0.16 | 0.12 | 2.095 | 0.714 | 55.76 | 17.0 |
| 7.8 | 4.06 | 4.03 | 3.41 | -0.15 | -0.03 | -0.04 | 3.02 | 3.10 | 3.08 | -0.09 | 0.13 | 0.08 | 2.091 | 0.734 | 58.04 | 17.2 |
| 7.9 | 3.99 | 4.10 | 3.41 | -0.17 | -0.07 | -0.06 | 3.23 | 3.10 | 3.25 | 0.01 | 0.11 | 0.09 | 2.100 | 0.760 | 60.86 | 17.6 |
| 8.0 | 3.87 | 4.10 | 3.31 | -0.24 | -0.10 | -0.11 | 3.34 | 3.19 | 3.34 | -0.04 | 0.08 | 0.08 | 2.092 | 0.786 | 63.77 | 17.9 |
| 8.1 | 3.88 | 4.17 | 3.30 | -0.19 | -0.14 | -0.14 | 3.45 | 3.31 | 3.39 | -0.12 | 0.03 | 0.01 | 2.104 | 0.804 | 65.97 | 18.2 |
| 8.2 | 3.79 | 4.15 | 3.25 | -0.13 | -0.14 | -0.10 | 3.70 | 3.52 | 3.49 | -0.10 | -0.06 | -0.07 | 2.109 | 0.846 | 70.34 | 18.8 |
| 8.3 | 3.57 | 4.10 | 3.25 | -0.13 | -0.08 | -0.02 | 3.82 | 3.75 | 3.54 | -0.10 | -0.10 | -0.07 | 2.102 | 0.882 | 74.20 | 19.2 |
| 8.4 | 3.38 | 3.92 | 3.24 | -0.09 | -0.07 | -0.02 | 3.83 | 3.95 | 3.70 | -0.10 | -0.12 | -0.01 | 2.087 | 0.917 | 78.07 | 19.5 |
| 8.5 | 3.30 | 3.76 | 3.14 | -0.08 | 0.01 | -0.07 | 3.78 | 4.12 | 3.86 | -0.06 | -0.15 | -0.04 | 2.072 | 0.946 | 81.48 | 19.8 |
| 8.6 | 3.32 | 3.50 | 3.00 | -0.12 | 0.05 | -0.02 | 3.83 | 4.18 | 3.96 | -0.04 | -0.10 | -0.09 | 2.054 | 0.972 | 84.68 | 20.0 |
| 8.7 | 3.30 | 3.40 | 2.87 | -0.12 | 0.05 | 0.04 | 3.95 | 4.15 | 4.02 | -0.12 | -0.10 | -0.08 | 2.041 | 0.989 | 87.23 | 20.2 |
| 8.8 | 3.24 | 3.35 | 2.77 | -0.04 | 0.07 | 0.06 | 4.10 | 4.25 | 4.07 | -0.12 | -0.10 | -0.04 | 2.038 | 1.016 | 90.59 | 20.6 |
| 8.9 | 3.10 | 3.19 | 2.67 | -0.01 | 0.11 | 0.07 | 4.27 | 4.39 | 4.13 | -0.06 | -0.13 | 0.00 | 2.024 | 1.054 | 95.07 | 21.1 |
| 9.0 | 2.91 | 3.02 | 2.55 | -0.03 | 0.18 | 0.05 | 4.37 | 4.46 | 4.21 | -0.05 | -0.09 | 0.03 | 2.001 | 1.085 | 98.99 | 21.4 |
| 9.1 | 2.73 | 2.82 | 2.38 | -0.02 | 0.23 | 0.04 | 4.43 | 4.54 | 4.23 | -0.03 | -0.06 | 0.05 | 1.972 | 1.116 | 102.89 | 21.8 |
| 9.2 | 2.58 | 2.61 | 2.34 | 0.00 | 0.31 | 0.02 | 4.46 | 4.49 | 4.18 | -0.01 | 0.06 | 0.08 | 1.944 | 1.126 | 105.04 | 21.8 |
| 9.3 | 2.42 | 2.53 | 2.34 | -0.03 | 0.22 | -0.02 | 4.51 | 4.48 | 4.35 | 0.08 | 0.22 | 0.11 | 1.936 | 1.149 | 108.31 | 22.1 |
| 9.4 | 2.26 | 2.41 | 2.05 | -0.15 | 0.10 | -0.14 | 4.54 | 4.56 | 4.53 | 0.04 | 0.21 | 0.09 | 1.912 | 1.188 | 113.22 | 22.7 |
| 9.5 | 2.07 | 2.19 | 1.79 | -0.10 | 0.07 | -0.13 | 4.60 | 4.62 | 4.43 | -0.05 | 0.20 | -0.07 | 1.870 | 1.217 | 117.14 | 23.0 |
| 9.6 | 1.83 | 1.97 | 1.74 | -0.05 | 0.01 | 0.01 | 4.52 | 4.54 | 4.42 | 0.01 | 0.19 | -0.04 | 1.831 | 1.227 | 119.38 | 23.1 |
| 9.7 | 1.75 | 1.87 | 1.53 | -0.17 | -0.01 | -0.06 | 4.46 | 4.46 | 4.47 | 0.07 | 0.15 | 0.04 | 1.803 | 1.238 | 121.75 | 23.2 |
| 9.8 | 1.55 | 1.75 | 1.33 | -0.26 | 0.01 | -0.09 | 4.46 | 4.44 | 4.45 | -0.07 | 0.18 | -0.03 | 1.768 | 1.258 | 124.95 | 23.6 |
| 9.9 | 1.42 | 1.64 | 1.05 | -0.17 | -0.08 | -0.07 | 4.32 | 4.38 | 4.38 | -0.22 | 0.19 | -0.04 | 1.723 | 1.265 | 126.93 | 23.6 |
| 10.0 | 1.37 | 1.58 | 0.82 | -0.02 | -0.12 | -0.07 | 4.27 | 4.32 | 4.10 | -0.19 | 0.13 | -0.08 | 1.684 | 1.257 | 127.38 | 23.4 |
| 10.1 | 1.22 | 1.52 | 0.88 | -0.01 | -0.13 | 0.02 | 4.23 | 4.37 | 3.84 | -0.14 | 0.07 | -0.08 | 1.662 | 1.248 | 127.71 | 23.1 |
| 10.2 | 1.17 | 1.34 | 0.98 | 0.02 | -0.06 | 0.00 | 4.09 | 4.39 | 3.81 | -0.11 | 0.01 | 0.01 | 1.646 | 1.244 | 128.61 | 23.0 |
| 10.3 | 1.16 | 1.19 | 0.91 | -0.01 | -0.02 | -0.07 | 4.07 | 4.33 | 3.84 | -0.10 | 0.07 | 0.00 | 1.629 | 1.252 | 130.71 | 23.2 |
| 10.4 | 1.12 | 1.03 | 0.84 | 0.04 | -0.05 | -0.11 | 4.06 | 4.27 | 3.76 | -0.11 | 0.11 | -0.02 | 1.605 | 1.256 | 132.36 | 23.2 |
| 10.5 | 1.04 | 0.91 | 0.80 | 0.03 | -0.10 | -0.13 | 4.08 | 4.15 | 3.72 | -0.08 | 0.10 | -0.13 | 1.581 | 1.260 | 134.06 | 23.3 |
| 10.6 | 0.92 | 0.87 | 0.77 | 0.11 | -0.11 | -0.01 | 4.07 | 4.03 | 3.60 | -0.08 | 0.05 | -0.18 | 1.556 | 1.252 | 134.56 | 23.2 |
| 10.7 | 0.83 | 0.83 | 0.84 | 0.10 | -0.08 | 0.02 | 4.04 | 4.01 | 3.60 | 0.06 | 0.06 | -0.10 | 1.550 | 1.253 | 135.84 | 23.2 |
| 10.8 | 0.70 | 0.71 | 0.80 | -0.01 | -0.12 | -0.02 | 4.00 | 3.94 | 3.66 | 0.08 | 0.06 | -0.10 | 1.529 | 1.264 | 138.41 | 23.5 |
| 10.9 | 0.63 | 0.70 | 0.70 | -0.06 | -0.14 | 0.01 | 3.90 | 3.83 | 3.68 | 0.03 | 0.01 | -0.14 | 1.506 | 1.262 | 139.44 | 23.5 |
| 11.0 | 0.59 | 0.71 | 0.61 | -0.07 | -0.10 | 0.03 | 3.90 | 3.81 | 3.63 | -0.01 | -0.03 | -0.12 | 1.495 | 1.265 | 140.99 | 23.6 |
| 11.1 | 0.46 | 0.64 | 0.57 | -0.04 | -0.07 | 0.06 | 3.88 | 3.85 | 3.61 | -0.03 | -0.02 | -0.14 | 1.479 | 1.278 | 143.73 | 23.9 |
| 11.2 | 0.34 | 0.53 | 0.48 | -0.05 | -0.06 | 0.12 | 3.80 | 3.81 | 3.60 | -0.01 | 0.00 | -0.08 | 1.452 | 1.287 | 146.10 | 24.3 |
| 11.3 | 0.27 | 0.46 | 0.42 | -0.06 | -0.08 | 0.09 | 3.69 | 3.77 | 3.56 | -0.05 | 0.02 | -0.04 | 1.428 | 1.286 | 147.33 | 24.4 |
| 11.4 | 0.24 | 0.37 | 0.37 | -0.05 | -0.12 | 0.07 | 3.62 | 3.77 | 3.56 | -0.04 | -0.01 | -0.04 | 1.413 | 1.291 | 149.17 | 24.6 |
| 11.5 | 0.19 | 0.22 | 0.23 | -0.07 | -0.10 | 0.07 | 3.59 | 3.72 | 3.58 | -0.08 | -0.06 | -0.07 | 1.388 | 1.308 | 152.49 | 25.1 |
| 12.0 | -0.06 | -0.04 | -0.08 | 0.08 | -0.06 | 0.08 | 3.24 | 3.43 | 3.10 | 0.01 | -0.09 | 0.05 | 1.265 | 1.288 | 156.64 | 25.5 |
| 12.5 | -0.30 | -0.26 | -0.29 | 0.01 | 0.03 | 0.00 | 2.89 | 2.96 | 2.84 | 0.04 | -0.08 | -0.01 | 1.146 | 1.264 | 160.08 | 26.1 |
| 13.0 | -0.51 | -0.45 | -0.37 | 0.03 | 0.03 | 0.00 | 2.59 | 2.59 | 2.64 | -0.03 | -0.01 | 0.02 | 1.049 | 1.243 | 163.73 | 26.9 |
| 13.5 | -0.57 | -0.55 | -0.53 | -0.03 | 0.03 | 0.00 | 2.27 | 2.30 | 2.25 | 0.04 | 0.02 | -0.03 | 0.945 | 1.201 | 164.31 | 27.7 |
| 14.0 | -0.58 | -0.59 | -0.57 | -0.03 | -0.02 | 0.04 | 1.96 | 1.90 | 1.86 | -0.01 | 0.00 | -0.02 | 0.840 | 1.134 | 160.85 | 28.1 |
| 14.5 | -0.50 | -0.48 | -0.42 | -0.01 | -0.01 | 0.02 | 1.67 | 1.60 | 1.58 | 0.01 | -0.04 | -0.02 | 0.779 | 1.037 | 152.41 | 26.5 |
| 15.0 | -0.41 | -0.33 | -0.36 | -0.02 | 0.02 | 0.03 | 1.45 | 1.43 | 1.40 | -0.01 | 0.01 | 0.01 | 0.744 | 0.959 | 145.78 | 24.9 |
| 15.5 | -0.33 | -0.24 | -0.28 | -0.01 | 0.01 | -0.01 | 1.25 | 1.30 | 1.31 | -0.02 | 0.01 | 0.00 | 0.719 | 0.894 | 140.41 | 23.4 |
| 16.0 | -0.24 | -0.23 | -0.25 | -0.02 | -0.01 | 0.00 | 1.17 | 1.19 | 1.18 | 0.00 | 0.00 | -0.02 | 0.693 | 0.850 | 137.88 | 22.8 |
| 16.5 | -0.18 | -0.18 | -0.20 | -0.01 | 0.01 | 0.02 | 1.08 | 1.06 | 1.08 | 0.00 | 0.00 | 0.00 | 0.672 | 0.798 | 133.50 | 21.7 |
| 17.0 | -0.12 | -0.09 | -0.09 | -0.01 | 0.00 | 0.01 | 0.98 | 0.97 | 1.00 | -0.01 | 0.03 | -0.03 | 0.664 | 0.737 | 127.03 | 19.8 |
| 17.5 | -0.09 | 0.00 | -0.07 | -0.03 | -0.01 | 0.05 | 0.92 | 0.92 | 0.93 | 0.01 | -0.01 | 0.01 | 0.659 | 0.699 | 123.96 | 18.7 |
| 18.0 | -0.05 | 0.00 | -0.01 | -0.02 | -0.01 | 0.03 | 0.89 | 0.88 | 0.89 | -0.01 | 0.02 | 0.02 | 0.658 | 0.673 | 122.86 | 17.8 |
| 18.5 | -0.02 | 0.04 | -0.05 | -0.03 | 0.01 | 0.02 | 0.77 | 0.85 | 0.82 | -0.03 | 0.00 | 0.04 | 0.634 | 0.641 | 120.24 | 17.8 |
| 19.0 | 0.02 | 0.07 | 0.03 | -0.02 | -0.01 | 0.02 | 0.72 | 0.79 | 0.71 | -0.04 | 0.00 | 0.04 | 0.625 | 0.591 | 113.80 | 16.5 |
| 19.5 | 0.07 | 0.08 | 0.07 | 0.00 | -0.01 | 0.00 | 0.68 | 0.75 | 0.69 | -0.04 | 0.00 | 0.02 | 0.627 | 0.563 | 111.36 | 15.4 |
| 20.0 | 0.11 | 0.09 | 0.08 | 0.01 | 0.00 | 0.00 | 0.65 | 0.69 | 0.66 | -0.02 | -0.01 | 0.02 | 0.620 | 0.537 | 108.91 | 14.9 |
| 20.5 | 0.11 | 0.11 | 0.10 | 0.02 | 0.00 | -0.01 | 0.61 | 0.66 | 0.62 | -0.02 | 0.00 | 0.01 | 0.611 | 0.515 | 107.07 | 14.6 |
| 21.0 | 0.13 | 0.11 | 0.11 | 0.02 | 0.00 | 0.00 | 0.57 | 0.61 | 0.57 | -0.01 | -0.01 | 0.01 | 0.598 | 0.489 | 104.13 | 14.4 |
| 21.5 | 0.16 | 0.14 | 0.13 | 0.00 | 0.00 | 0.00 | 0.52 | 0.53 | 0.51 | 0.00 | 0.00 | 0.01 | 0.583 | 0.448 | 97.63 | 13.9 |
| 22.0 | 0.18 | 0.17 | 0.17 | 0.00 | 0.00 | 0.00 | 0.48 | 0.50 | 0.46 | 0.00 | 0.00 | 0.01 | 0.586 | 0.412 | 91.89 | 12.7 |
| 22.5 | 0.20 | 0.20 | 0.20 | 0.00 | 0.00 | 0.00 | 0.44 | 0.45 | 0.43 | -0.01 | -0.01 | 0.01 | 0.585 | 0.378 | 86.18 | 11.9 |
| 23.0 | 0.22 | 0.22 | 0.22 | 0.00 | 0.00 | -0.01 | 0.40 | 0.42 | 0.39 | -0.01 | -0.01 | 0.02 | 0.583 | 0.347 | 80.82 | 11.2 |
| 23.5 | 0.25 | 0.25 | 0.26 | 0.00 | 0.01 | 0.00 | 0.37 | 0.39 | 0.37 | -0.01 | 0.00 | 0.00 | 0.592 | 0.317 | 75.59 | 10.1 |
| 24.0 | 0.27 | 0.25 | 0.27 | 0.01 | 0.00 | 0.00 | 0.35 | 0.37 | 0.34 | -0.01 | 0.00 | 0.01 | 0.593 | 0.297 | 72.33 | 9.7 |
| 24.5 | 0.29 | 0.28 | 0.29 | 0.00 | 0.00 | -0.01 | 0.32 | 0.33 | 0.33 | 0.00 | 0.00 | 0.00 | 0.602 | 0.271 | 67.31 | 8.8 |

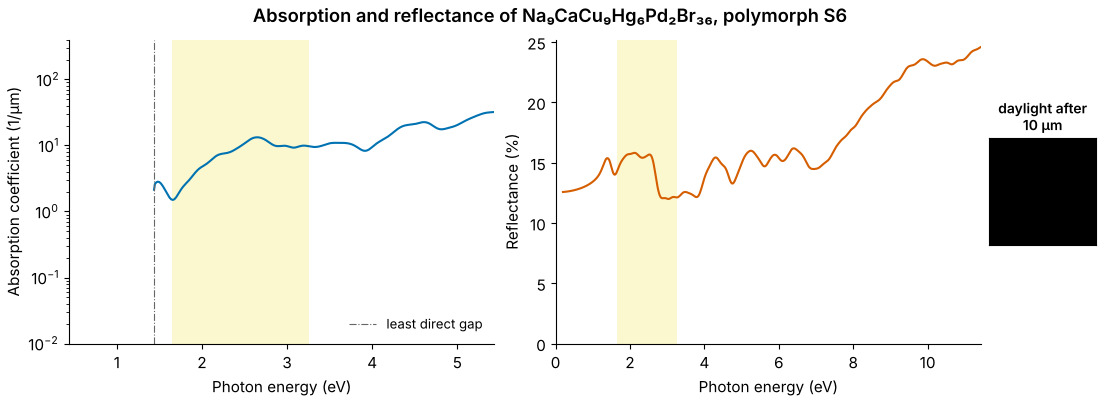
The absorption coefficient of the mean permittivity (left), and the reflectance face on as a mean over polarisations, smoothed by 0.05 eV (middle), moved up by 1.13 eV to HSE06's gap. Yellow marks the visible range. The square is the colour of daylight after 10 µm of the crystal, with no loss to reflection.

Daylight that has passed 10 µm of the crystal has the CIELAB coordinates L* 0, a* 0, b* 0, which is black. With no shift it has L* 0, a* 0, b* 0, which is black. Daylight and the eye are the CIE's standards, D65 and the observer of 1931.

These are the most prominent peaks of the mean ε₂ between bands below 11 eV, after smoothing by 0.1 eV. The shares are those of the transitions within 0.25 eV of each, by the shells on which they start and end.

| Energy (eV) | ε₂ | Largest shares |
| --- | --- | --- |
| 2.60 | 1.93 | Cu d → Br p 32%, Cu d → Pd d 19% and Cu d → Hg s 15% |
| 4.50 | 1.95 | Br p → Br p 21%, Br p → Pd d 12% and Cu d → Br p 11% |
| 9.48 | 4.52 | Br p → Br p 12%, Br p → Hg p 9% and Br p → Br d 8% |

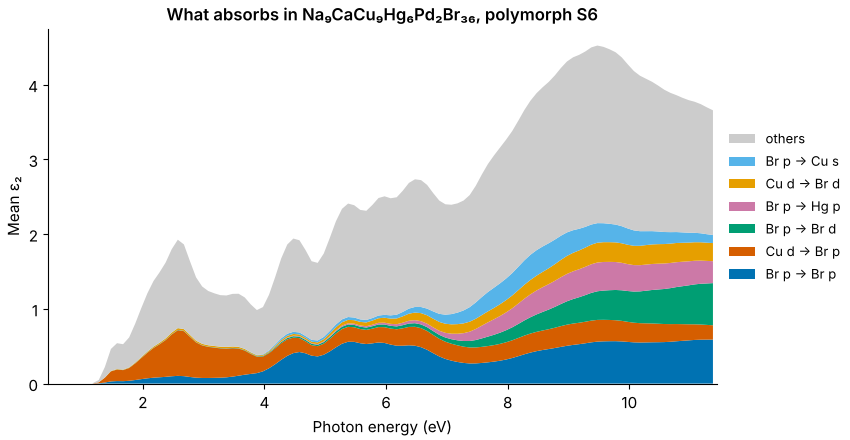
The mean ε₂, moved up by 1.13 eV to HSE06's gap, smoothed by 0.1 eV and split by the shells on which its transitions start and end. The shares are those at the coarser mesh's points, by the states' weights in the atoms' spheres.

#### Energy loss and films

A fast electron loses energy in proportion to −Im(1/ε), which peaks at a plasmon, where ε₁ passes through zero. A peak at which ε₁ stays far from zero comes from transitions between bands, and the main plasmon can lie above the range shown. Local fields, which are left out, move such peaks, and transitions above 30 eV count here only by their static part. The curve is highest near the end of its range, and isn't reliable there, since local fields can damp such a rise strongly and the calculated bands are running out.

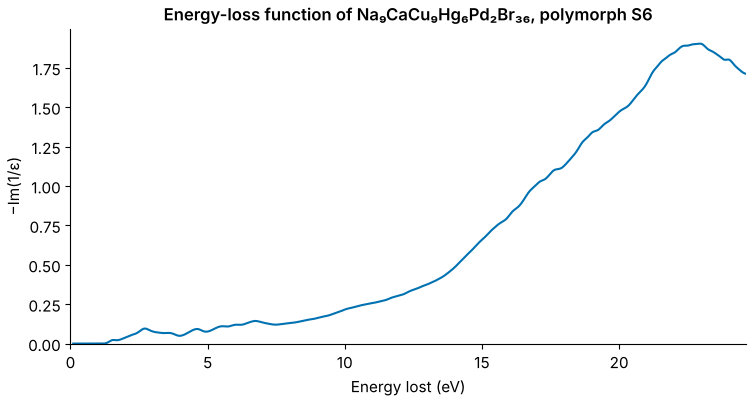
The loss function of the mean permittivity, as fast electrons would see it at small angles, moved up by 1.13 eV to HSE06's gap, smoothed by 0.1 eV.

| Peak (eV) | −Im(1/ε) | ε₁ there | ε₂ there |
| --- | --- | --- | --- |
| 22.94 | 1.90 | 0.22 | 0.41 |

A free-standing film of thickness d passes the share |(1 − r²) e^(iδ) / (1 − r² e^(2iδ))|² of the light, with r = (√ε − 1)/(√ε + 1) and δ = 2π √ε d/λ. The table gives it in %, for the mean permittivity.

| Wavelength (nm) | 50 nm | 200 nm | 1000 nm |
| --- | --- | --- | --- |
| 193 | 8.7 | 0.0 | 0.0 |
| 248 | 29.9 | 1.3 | 0.0 |
| 355 | 41.4 | 9.0 | 0.0 |
| 405 | 43.4 | 12.8 | 0.0 |
| 486 | 34.8 | 6.9 | 0.0 |
| 589 | 43.5 | 20.1 | 0.2 |
| 656 | 50.0 | 31.3 | 2.3 |
| 1064 | 78.4 | 82.9 | 90.0 |
| 1550 | 89.2 | 59.7 | 74.4 |
| 2500 | 95.6 | 66.3 | 68.4 |

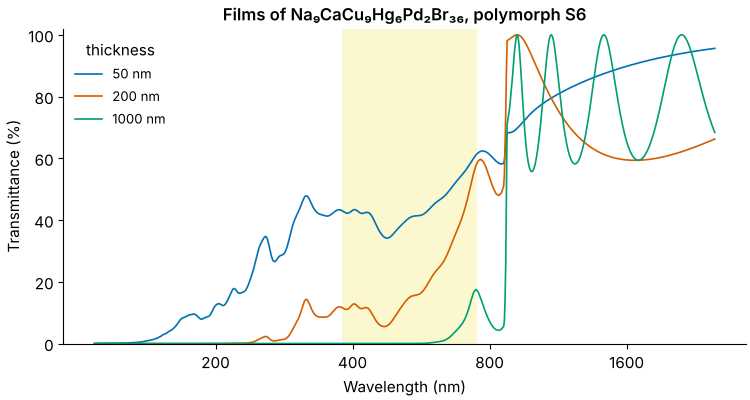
The transmittance of free-standing films of fine grains, with their interference fringes, moved up by 1.13 eV to HSE06's gap. Yellow marks the visible range.

#### Refractive index

Under the gap the principal indices are the roots of the tensor's eigenvalues, and the birefringence is the greatest less the least. The lattice's part, which lowers the index in the infrared, is left out.

| Wavelength (nm) | Least | Middle | Greatest | Mean | Birefringence |
| --- | --- | --- | --- | --- | --- |
| 1064 | 2.092 | 2.179 | 2.307 | 2.193 | 0.215 |
| 1550 | 2.045 | 2.136 | 2.210 | 2.130 | 0.165 |
| 2500 | 2.027 | 2.118 | 2.180 | 2.108 | 0.153 |
| 5000 | 2.019 | 2.110 | 2.168 | 2.099 | 0.148 |

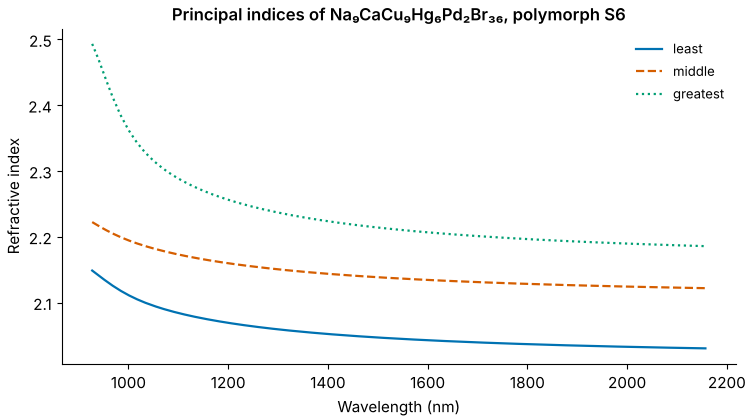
The three principal refractive indices where the crystal doesn't absorb by direct transitions, moved up by 1.13 eV to HSE06's gap. The lattice's part is left out.

Up to 1.08 eV the mean permittivity fits Sellmeier's form n² = 3.7241 + 0.6753 λ²/(λ² − 0.42142), with λ in µm, and misses by 5.7e-04 as a root mean square. From it come the group index, n − λ dn/dλ, and the dispersion of the group velocity, λ³/(2πc²) d²n/dλ². The lattice's part, which turns the dispersion negative in the infrared, is left out.

| Wavelength (nm) | Index | Group index | Dispersion (fs²/mm) |
| --- | --- | --- | --- |
| 1550 | 2.131 | 2.213 | 855 |
| 2500 | 2.109 | 2.134 | 360 |

#### Excitons

The gap is indirect, so this is the exciton between the two band edges, and not the one that light makes directly. The band structure's run gave the edges' curvatures along x, y and z, as inverse masses in units of the free electron's: 0.016, 0.052, 0.131 for holes and -0.005, 0.215, 0.178 for electrons. Their means are 0.066 and 0.129, so the reduced mass is μ = 1/(0.066 + 0.129) = 5.111. With the electronic permittivity ε = 4.40, the hydrogen model binds an exciton by 13.606 eV × μ/ε² = 3594 meV, at a radius of 0.529 Å × ε/μ = 0.5 Å. That radius is under 8 Å, the least at which the model is trusted here, so the number only says that the exciton is tightly bound.

#### As a solar absorber

A film of thickness d with a mirror behind it absorbs the share 1 − exp(−2αd) of each energy in the standard spectrum AM1.5G (ASTM G173, 1000 W/m²), which gives its short-circuit current J. Its dark current is taken as the emission of a perfect absorber with its gap of 1.4228 eV, without spin–orbit coupling, at 300 K: J₀ = 2πq (kT)³ (x² + 2x + 2) exp(−x)/(h³c²) = 1.08e-18 mA/cm², with q the electron's charge and x the gap over kT. So a weak edge lowers the current, and isn't allowed to raise the open-circuit voltage, V = kT ln(J/J₀ + 1)/q. The efficiency is the greatest power on the diode's curve, J × V × the fill factor, over the sunlight's. All the sunlight above the gap would give 31.9 mA/cm² and 33.1%, which is Shockley and Queisser's limit. Defects, reflection and transport are left out.

| Thickness (nm) | J (mA/cm²) | Share of the light above the gap (%) | V (V) | Fill factor | Efficiency (%) |
| --- | --- | --- | --- | --- | --- |
| 50 | 12.18 | 38 | 1.134 | 0.893 | 12.3 |
| 100 | 18.46 | 58 | 1.145 | 0.894 | 18.9 |
| 200 | 24.45 | 77 | 1.152 | 0.894 | 25.2 |
| 500 | 29.70 | 93 | 1.157 | 0.895 | 30.7 |
| 1000 | 31.16 | 98 | 1.158 | 0.895 | 32.3 |
| 2000 | 31.40 | 98 | 1.159 | 0.895 | 32.5 |
| 5000 | 31.40 | 98 | 1.159 | 0.895 | 32.5 |

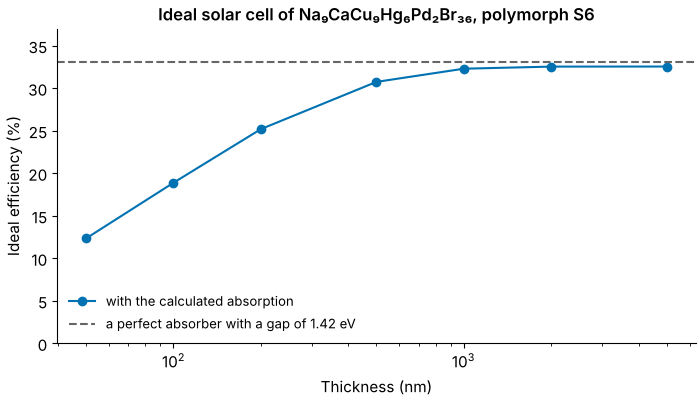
An ideal solar cell's efficiency against the film's thickness, with two passes of the light and a perfect absorber's dark current.

#### Error bars

Each value was found again from the coarser mesh's spectrum, and with the gap raised by its own error bar. Its error bar is the root of the sum of the two changes' squares. That covers the sampling of the Brillouin zone alone. The last column has each value with r²SCAN+rVV10's own gap, and so shows how much it hangs on the functional. Neither covers excitons, local fields or the lattice's motion.

|  | Finer mesh | Coarser mesh | Gap raised by its error bar | ± | With no shift |
| --- | --- | --- | --- | --- | --- |
| Mean electronic permittivity after the shift | 4.399 | 4.612 | 4.392 | 0.214 | 5.662 |
| Least principal permittivity | 4.069 | 4.364 | 4.063 | 0.295 | 5.058 |
| Greatest principal permittivity | 4.684 | 4.792 | 4.676 | 0.108 | 6.394 |
| Mean index at 1064 nm | 2.1927 | 2.2576 | 2.1887 | 0.0651 | – |
| Birefringence at 1064 nm without local fields | 0.2152 | 0.1780 | 0.2118 | 0.0373 | – |
| Energy at which absorption first reaches 1 per µm (eV) | 1.437 | 1.437 | 1.448 | 0.011 | 0.698 |
| Absorption 0.5 eV above the least direct gap (1/µm) | 4.09 | 8.30 | 4.11 | 4.20 | 1.64 |
| Absorption 1 eV above the least direct gap (1/µm) | 9.45 | 10.44 | 9.50 | 0.99 | 4.89 |
| Ideal solar efficiency of a 500 nm film (%) | 30.74 | 31.06 | 30.53 | 0.38 | – |
| Ideal solar efficiency of a 2 µm film (%) | 32.54 | 32.54 | 32.33 | 0.20 | – |
| Solar limit of a perfect absorber with the same gap (%) | 33.11 | 33.11 | 32.98 | 0.14 | – |
| Reflectance at 589 nm (%) | 15.85 | 16.96 | 15.82 | 1.11 | 13.14 |

The error bar of HSE06's gaps is the 0.0103 eV between its two meshes, and covers the mesh alone.

#### Limits

The shift rests on HSE06. Another hybrid can give another gap, which the error bars don't cover.

The exciton's radius is too small for the hydrogen model, so its binding is only a rough size.

Local fields differ between the axes, so they can change the birefringence by far more than its error bar here. A self-consistent response to a field includes them, and this spectrum doesn't.

Gaussians at a few k-points give the absorption just above the edge as separate bumps, and what they spill under the least direct gap is cut from ε₂ but kept in ε₁. So the onset and any thin film's efficiency are rough.

HSE06's gap may not have fully settled, since a run with more cycles gives a slightly different one. The error bars don't cover that.

```

mean index at 1064 nm: 2.208, not 2.193 (0.7% more)
local fields are still left out, and the other values, tables and pictures keep the first bands
wall time: 2905 s on 16 CPU cores (AMD EPYC)
```

Further known sources of error: the limited number of empty bands; the electrons' incomplete convergence.

## Carrier masses

The bands are VASP's, in r²SCAN, with a Hubbard U where the polymorph has one.

### Carrier masses of Na9CaCu9Hg6Pd2Br36 (S6)

State S9 stands for the polymorph. Values are also given for S6, which has no share of its own.

### Ordering S9

#### The bands

The cell, in Å, is the one relaxed in r²SCAN+rVV10, with 63 atoms. Tensors below are in its Cartesian frame, directions in square brackets are the nearest short multiples of its vectors, within 8°, and k-points are fractions of its reciprocal vectors.

```
   11.9033    -0.0120     0.0541
   -4.3954    11.6202     0.0434
   -3.7371    -5.6385    12.3030
```

The density was found in r²SCAN without spin–orbit coupling, in VASP, with plane waves to 500 eV on a 3×3×2 mesh. rVV10, which serves the forces, is left out.

VASP printed these iterations, with the energy, its change and the residuals:

```
       N       E                     dE             d eps       ncg     rms          rms(c)
DAV:   1    -0.101647467739E+04   -0.10165E+04   -0.18084E+01  9585   0.215E+01    0.251E+01
DAV:   2    -0.103973796943E+04   -0.23263E+02   -0.61053E+02 11175   0.613E+01    0.923E+01
DAV:   3    -0.103186929323E+04    0.78687E+01   -0.40472E+01 10620   0.127E+01    0.515E+01
DAV:   4    -0.102205336496E+04    0.98159E+01   -0.25670E+01 10620   0.259E+01    0.266E+01
DAV:   5    -0.101679528135E+04    0.52581E+01   -0.70186E+01 11460   0.135E+01    0.929E+00
DAV:   6    -0.101567311177E+04    0.11222E+01   -0.27607E+00 11820   0.939E+00    0.631E+00
DAV:   7    -0.101514679565E+04    0.52632E+00   -0.11824E+00 11790   0.706E+00    0.466E+00
DAV:   8    -0.101480940791E+04    0.33739E+00   -0.50714E-01 12600   0.529E+00    0.340E+00
DAV:   9    -0.101459343667E+04    0.21597E+00   -0.40812E-01 13020   0.447E+00    0.211E+00
DAV:  10    -0.101452579385E+04    0.67643E-01   -0.21020E-01 12315   0.245E+00    0.125E+00
DAV:  11    -0.101450538346E+04    0.20410E-01   -0.44691E-02 12705   0.111E+00    0.792E-01
DAV:  12    -0.101449026147E+04    0.15122E-01   -0.22144E-02 12570   0.105E+00    0.397E-01
DAV:  13    -0.101448720974E+04    0.30517E-02   -0.24046E-02 11910   0.659E-01    0.158E-01
DAV:  14    -0.101448733518E+04   -0.12544E-03   -0.66084E-03  8895   0.319E-01    0.161E-01
DAV:  15    -0.101448738167E+04   -0.46492E-04   -0.10445E-03  7650   0.154E-01    0.122E-01
DAV:  16    -0.101448702446E+04    0.35721E-03   -0.72885E-04  6300   0.169E-01    0.619E-02
DAV:  17    -0.101448685656E+04    0.16790E-03   -0.47049E-04  6945   0.884E-02    0.513E-02
DAV:  18    -0.101448683247E+04    0.24091E-04   -0.20885E-04  4995   0.742E-02    0.357E-02
DAV:  19    -0.101448684464E+04   -0.12176E-04   -0.98323E-05  4635   0.382E-02
   1 F= -.10144868E+04 E0= -.10144868E+04  d E =-.126414E-11
```

Transport needs the bands' slopes within a few kT of each edge, which a uniform mesh smooths over where a valley is narrow. So the levels were found on a 4×4×4 mesh. No band bends sharply enough near an edge to need a finer spacing there. The mesh has 36 distinct k-points. 33 valence and 5 conduction bands come within 1.2 eV of the edges, and BoltzTraP2 fitted each by a Fourier series that reaches 91 Å in real space. The density, the levels and the fit took 10179 s on 60 CPUs (AMD EPYC).

These are the levels in eV that VASP returned at those k-points, beginning with the nearest to either edge. V1 is the highest valence level and C1 the lowest conduction level.

| k | V3 | V2 | V1 | C1 | C2 | C3 |
| --- | --- | --- | --- | --- | --- | --- |
| (0.5, 0, 0.5) | 1.3718 | 1.4801 | 1.6441 | 1.9467 | 2.0981 | 2.5228 |
| (0.5, 0.5, 0) | 1.3623 | 1.4560 | 1.6602 | 1.9938 | 2.0987 | 2.5621 |
| (0.25, 0, −0.25) | 1.3731 | 1.4722 | 1.6435 | 1.9499 | 2.0923 | 2.3952 |
| (0.5, 0.25, 0) | 1.3615 | 1.4504 | 1.6564 | 1.9845 | 2.1036 | 2.5497 |
| (0.25, 0.5, 0) | 1.3606 | 1.4572 | 1.6560 | 1.9815 | 2.0866 | 2.5594 |
| (0.25, 0.5, 0.25) | 1.3653 | 1.4548 | 1.6551 | 1.9781 | 2.0835 | 2.5673 |
| (0.25, −0.25, 0) | 1.3594 | 1.4589 | 1.6550 | 1.9739 | 2.0915 | 2.4015 |
| (0, 0, 0) | 1.3773 | 1.4644 | 1.6469 | 1.9533 | 2.0856 | 2.2657 |
| (0.5, 0.25, 0.25) | 1.3647 | 1.4688 | 1.6527 | 1.9699 | 2.0959 | 2.5299 |
| (0.25, 0, 0.5) | 1.3684 | 1.4734 | 1.6398 | 1.9544 | 2.0897 | 2.5015 |
| (0, 0.5, 0) | 1.3598 | 1.4601 | 1.6523 | 1.9702 | 2.0746 | 2.5944 |
| (0.25, 0.25, 0) | 1.3614 | 1.4507 | 1.6523 | 1.9722 | 2.0916 | 2.5530 |
| (0.5, 0, 0) | 1.3765 | 1.4453 | 1.6520 | 1.9749 | 2.1089 | 2.5485 |
| (0.25, 0.25, 0.25) | 1.3643 | 1.4638 | 1.6517 | 1.9709 | 2.0914 | 2.5805 |
| (0.5, 0.5, 0.25) | 1.3627 | 1.4479 | 1.6517 | 1.9845 | 2.0879 | 2.5916 |
| (0.25, 0.25, 0.5) | 1.3735 | 1.4672 | 1.6445 | 1.9558 | 2.0867 | 2.5321 |
| (0, 0, 0.25) | 1.3722 | 1.4635 | 1.6404 | 1.9559 | 2.0814 | 2.3746 |
| (0, 0.25, 0) | 1.3598 | 1.4626 | 1.6507 | 1.9621 | 2.0799 | 2.4010 |
| (0.25, 0, 0) | 1.3767 | 1.4528 | 1.6496 | 1.9639 | 2.0975 | 2.4075 |
| (0.25, −0.25, 0.25) | 1.3686 | 1.4424 | 1.6496 | 1.9760 | 2.0853 | 2.4889 |
| (0.25, 0.25, −0.25) | 1.3699 | 1.4547 | 1.6460 | 1.9574 | 2.0868 | 2.5014 |
| (0, 0.5, 0.25) | 1.3644 | 1.4568 | 1.6488 | 1.9687 | 2.0726 | 2.5662 |
| (0.5, 0, 0.25) | 1.3735 | 1.4639 | 1.6486 | 1.9611 | 2.1025 | 2.5349 |
| (0.5, 0.25, −0.25) | 1.3674 | 1.4406 | 1.6482 | 1.9754 | 2.0943 | 2.5831 |
| (0, 0.25, −0.25) | 1.3711 | 1.4574 | 1.6469 | 1.9589 | 2.0768 | 2.4045 |
| (0, 0, 0.5) | 1.3646 | 1.4645 | 1.6351 | 1.9596 | 2.0785 | 2.4942 |
| (0.5, 0.25, 0.5) | 1.3705 | 1.4603 | 1.6444 | 1.9607 | 2.0880 | 2.5621 |
| (0.25, 0, 0.25) | 1.3726 | 1.4549 | 1.6461 | 1.9678 | 2.0952 | 2.5132 |
| (0.25, 0.5, −0.25) | 1.3621 | 1.4492 | 1.6457 | 1.9738 | 2.0767 | 2.6088 |
| (0.25, −0.25, −0.25) | 1.3594 | 1.4671 | 1.6446 | 1.9665 | 2.0812 | 2.4651 |
| (0, 0.5, 0.5) | 1.3665 | 1.4536 | 1.6444 | 1.9674 | 2.0677 | 2.5785 |
| (0.25, 0.5, 0.5) | 1.3634 | 1.4474 | 1.6444 | 1.9701 | 2.0749 | 2.6000 |
| (0, 0.25, 0.25) | 1.3597 | 1.4623 | 1.6439 | 1.9664 | 2.0759 | 2.5223 |
| (0.5, 0.5, 0.5) | 1.3594 | 1.4391 | 1.6437 | 1.9759 | 2.0774 | 2.6192 |
| (0, 0.25, 0.5) | 1.3719 | 1.4565 | 1.6396 | 1.9639 | 2.0718 | 2.5251 |
| (0.25, −0.25, 0.5) | 1.3693 | 1.4521 | 1.6398 | 1.9694 | 2.0764 | 2.5542 |

BoltzTraP2 returned 1.6602 eV for the valence band's top and 1.9467 eV for the conduction band's bottom. Their difference is a gap of 0.287 eV, against 0.295 eV in the run that relaxed the cell, which had rVV10 and other settings. A semilocal gap is too narrow, and a hybrid functional widens it by mixing in exact exchange. In separate runs in our DFT code, the dielectric-dependent hybrid of r²SCAN made this state's gap 1.554 eV wider than r²SCAN did, so for transport the two sides were moved that much further apart. That matters only for carriers that heat excites across it, and leaves the masses as they are.

A series can swing between its points, so 40 further k-points beside the edges were calculated and kept out of the fit:

| k | V1 calculated | V1 fitted | C1 calculated | C1 fitted |
| --- | --- | --- | --- | --- |
| (0.007, −0.018, −0.011) | 1.6469 | 1.6469 | 1.9534 | 1.9534 |
| (−0.039, −0.013, 0.028) | 1.6469 | 1.6469 | 1.9533 | 1.9533 |
| (−0.024, 0.048, −0.071) | 1.6468 | 1.6467 | 1.9541 | 1.9542 |
| (−0.102, 0.088, 0.057) | 1.6477 | 1.6476 | 1.9560 | 1.9560 |
| (0.007, −0.018, 0.239) | 1.6410 | 1.6410 | 1.9557 | 1.9557 |
| (−0.039, −0.013, 0.278) | 1.6392 | 1.6394 | 1.9542 | 1.9543 |
| (−0.024, 0.048, 0.179) | 1.6428 | 1.6429 | 1.9550 | 1.9550 |
| (−0.102, 0.088, 0.307) | 1.6384 | 1.6386 | 1.9567 | 1.9567 |
| (0.257, −0.018, 0.489) | 1.6399 | 1.6399 | 1.9554 | 1.9555 |
| (0.211, −0.013, −0.472) | 1.6383 | 1.6384 | 1.9549 | 1.9550 |
| (0.226, 0.048, 0.429) | 1.6411 | 1.6410 | 1.9583 | 1.9582 |
| (0.148, 0.088, −0.443) | 1.6382 | 1.6384 | 1.9535 | 1.9536 |
| (0.257, −0.018, −0.261) | 1.6433 | 1.6433 | 1.9502 | 1.9502 |
| (0.211, −0.013, −0.222) | 1.6435 | 1.6435 | 1.9508 | 1.9508 |
| (0.226, 0.048, −0.321) | 1.6411 | 1.6413 | 1.9478 | 1.9479 |
| (0.148, 0.088, −0.193) | 1.6444 | 1.6445 | 1.9502 | 1.9502 |
| (0.257, 0.482, −0.011) | 1.6556 | 1.6557 | 1.9817 | 1.9817 |
| (0.211, 0.487, 0.028) | 1.6557 | 1.6556 | 1.9789 | 1.9790 |
| (0.226, −0.452, −0.071) | 1.6531 | 1.6532 | 1.9783 | 1.9783 |
| (0.148, −0.412, 0.057) | 1.6553 | 1.6551 | 1.9739 | 1.9741 |
| (0.257, 0.482, 0.239) | 1.6557 | 1.6556 | 1.9785 | 1.9785 |
| (0.211, 0.487, 0.278) | 1.6535 | 1.6535 | 1.9752 | 1.9752 |
| (0.226, −0.452, 0.179) | 1.6567 | 1.6566 | 1.9791 | 1.9791 |
| (0.148, −0.412, 0.307) | 1.6505 | 1.6504 | 1.9720 | 1.9720 |
| (0.257, −0.268, −0.011) | 1.6553 | 1.6553 | 1.9751 | 1.9751 |
| (0.211, −0.263, 0.028) | 1.6549 | 1.6548 | 1.9724 | 1.9725 |
| (0.226, −0.202, −0.071) | 1.6518 | 1.6517 | 1.9671 | 1.9671 |
| (0.148, −0.162, 0.057) | 1.6513 | 1.6510 | 1.9635 | 1.9636 |
| (−0.493, −0.018, 0.489) | 1.6441 | 1.6441 | 1.9468 | 1.9468 |
| (0.461, −0.013, −0.472) | 1.6439 | 1.6440 | 1.9469 | 1.9469 |
| (0.476, 0.048, 0.429) | 1.6450 | 1.6450 | 1.9488 | 1.9488 |
| (0.398, 0.088, −0.443) | 1.6437 | 1.6438 | 1.9473 | 1.9475 |
| (−0.493, 0.232, −0.011) | 1.6558 | 1.6558 | 1.9836 | 1.9836 |
| (0.461, 0.237, 0.028) | 1.6561 | 1.6561 | 1.9828 | 1.9828 |
| (0.476, 0.298, −0.071) | 1.6554 | 1.6555 | 1.9865 | 1.9865 |
| (0.398, 0.338, 0.057) | 1.6580 | 1.6580 | 1.9860 | 1.9860 |
| (−0.493, 0.482, −0.011) | 1.6602 | 1.6602 | 1.9937 | 1.9937 |
| (0.461, 0.487, 0.028) | 1.6602 | 1.6601 | 1.9933 | 1.9932 |
| (0.476, −0.452, −0.071) | 1.6592 | 1.6593 | 1.9919 | 1.9918 |
| (0.398, −0.412, 0.057) | 1.6595 | 1.6595 | 1.9907 | 1.9905 |

Over all the bands, weighted by how near each level is to its edge, the root mean square miss is 0.3 meV. The series doesn't overshoot the calculated edges.

#### Valleys and band edges

A valley is a minimum of a band's distance from the gap. Minima with a barrier of under 15 meV between them count as one valley, which is placed at a point of symmetry if it holds one, and its depth is that of its lowest point. These lie within 0.3 eV of their edge. Copies are those that symmetry makes, less any that are joined in that way, and more copies or bands hold more carriers at the same energy.

| Carriers | k | Depth (eV) | Copies | Bands |
| --- | --- | --- | --- | --- |
| holes | (0.5, 0.5, 0) | 0.000 | 1 | 1 |
| holes | (0.5, 0, 0.5) | 0.180 | 1 | 1 |
| holes | (0, 0, 0) | 0.283 | 1 | 1 |
| electrons | (0.5, 0, 0.5) | 0.000 | 1 | 1 |
| electrons | (0, 0.5, 0.5) | 0.121 | 1 | 1 |

The highest valence band is 0.03 eV wide among the calculated points, and the lowest conduction band 0.05 eV.

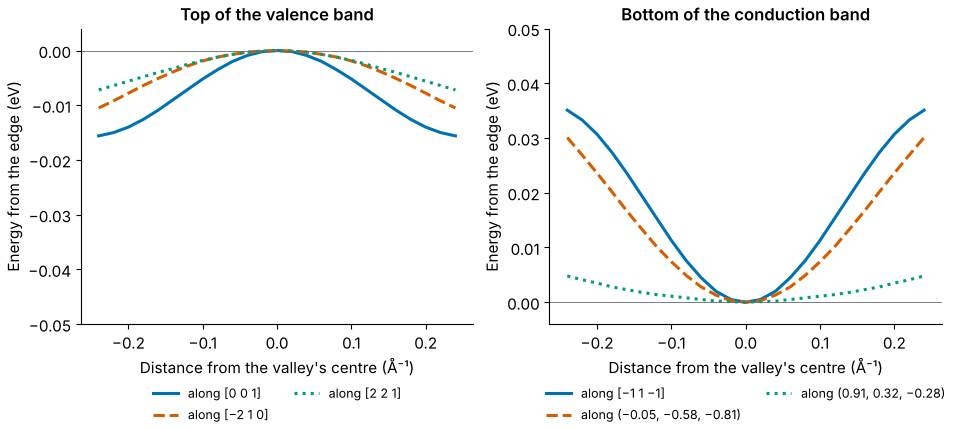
The interpolated bands of state S9 of Na9CaCu9Hg6Pd2Br36 (S6) near each edge, in r²SCAN, along the three principal axes of that side's conductivity. Thick lines are the band at the edge, and thin ones any of the next three that come into view. The two panels have their own scales.

The band at the holes' edge, in eV from that edge, through k = (0.5, 0.5, 0):

| Distance (Å⁻¹) | Along [0 0 1] | Along [−2 1 0] | Along [2 2 1] |
| --- | --- | --- | --- |
| −0.24 | −0.0156 | −0.0105 | −0.0072 |
| −0.22 | −0.0150 | −0.0092 | −0.0064 |
| −0.20 | −0.0140 | −0.0078 | −0.0056 |
| −0.18 | −0.0126 | −0.0064 | −0.0048 |
| −0.16 | −0.0109 | −0.0051 | −0.0040 |
| −0.14 | −0.0090 | −0.0039 | −0.0033 |
| −0.12 | −0.0071 | −0.0028 | −0.0025 |
| −0.10 | −0.0052 | −0.0019 | −0.0018 |
| −0.08 | −0.0035 | −0.0012 | −0.0012 |
| −0.06 | −0.0020 | −0.0007 | −0.0007 |
| −0.04 | −0.0009 | −0.0003 | −0.0003 |
| −0.02 | −0.0002 | −0.0001 | −0.0001 |
| 0.00 | 0.0000 | 0.0000 | 0.0000 |
| 0.02 | −0.0002 | −0.0001 | −0.0001 |
| 0.04 | −0.0009 | −0.0003 | −0.0003 |
| 0.06 | −0.0020 | −0.0007 | −0.0007 |
| 0.08 | −0.0035 | −0.0012 | −0.0012 |
| 0.10 | −0.0052 | −0.0019 | −0.0018 |
| 0.12 | −0.0071 | −0.0028 | −0.0025 |
| 0.14 | −0.0090 | −0.0039 | −0.0033 |
| 0.16 | −0.0109 | −0.0051 | −0.0040 |
| 0.18 | −0.0126 | −0.0064 | −0.0048 |
| 0.20 | −0.0140 | −0.0078 | −0.0056 |
| 0.22 | −0.0150 | −0.0092 | −0.0064 |
| 0.24 | −0.0156 | −0.0105 | −0.0072 |

Its rise is its mean move away from the gap at ±0.04 Å⁻¹, and a parabola has m/mₑ = 3.81 eV Å² × k² over that rise. These masses are the fitted series' at this one point, and the next section's average over all the warm carriers. A rise that is smaller than the fit's miss of 0.3 meV gives only a rough one.

| Along | Rise (meV) | Mass (mₑ) |
| --- | --- | --- |
| [0 0 1] | 0.90 | 6.8 |
| [−2 1 0] | 0.30 | 20 |
| [2 2 1] | 0.30 | 20 |

The band at the electrons' edge, in eV from that edge, through k = (0.5, 0, 0.5):

| Distance (Å⁻¹) | Along [−1 1 −1] | Along (−0.05, −0.58, −0.81) | Along (0.91, 0.32, −0.28) |
| --- | --- | --- | --- |
| −0.24 | 0.0351 | 0.0301 | 0.0048 |
| −0.22 | 0.0333 | 0.0269 | 0.0041 |
| −0.20 | 0.0307 | 0.0236 | 0.0035 |
| −0.18 | 0.0274 | 0.0202 | 0.0028 |
| −0.16 | 0.0236 | 0.0167 | 0.0023 |
| −0.14 | 0.0195 | 0.0134 | 0.0018 |
| −0.12 | 0.0154 | 0.0102 | 0.0014 |
| −0.10 | 0.0113 | 0.0074 | 0.0011 |
| −0.08 | 0.0076 | 0.0049 | 0.0008 |
| −0.06 | 0.0045 | 0.0028 | 0.0005 |
| −0.04 | 0.0020 | 0.0013 | 0.0002 |
| −0.02 | 0.0005 | 0.0003 | 0.0001 |
| 0.00 | 0.0000 | 0.0000 | 0.0000 |
| 0.02 | 0.0005 | 0.0003 | 0.0001 |
| 0.04 | 0.0020 | 0.0013 | 0.0002 |
| 0.06 | 0.0045 | 0.0028 | 0.0005 |
| 0.08 | 0.0076 | 0.0049 | 0.0008 |
| 0.10 | 0.0113 | 0.0074 | 0.0011 |
| 0.12 | 0.0154 | 0.0102 | 0.0014 |
| 0.14 | 0.0195 | 0.0134 | 0.0018 |
| 0.16 | 0.0236 | 0.0167 | 0.0023 |
| 0.18 | 0.0274 | 0.0202 | 0.0028 |
| 0.20 | 0.0307 | 0.0236 | 0.0035 |
| 0.22 | 0.0333 | 0.0269 | 0.0041 |
| 0.24 | 0.0351 | 0.0301 | 0.0048 |

Its rises and masses are found in the same way.

| Along | Rise (meV) | Mass (mₑ) |
| --- | --- | --- |
| [−1 1 −1] | 2.00 | 3.0 |
| (−0.05, −0.58, −0.81) | 1.30 | 4.7 |
| (0.91, 0.32, −0.28) | 0.20 | flat |

#### Effective masses

The mass that counts for conduction averages over every valley and band that the carriers occupy. With one time τ between collisions, σ = ne²τ/m, so the calculated σ/τ and n give the tensor 1/m without any knowledge of τ.

For holes at 300 K, BoltzTraP2 returned these densities and conductivities, with σ/τ in 10¹⁶ S/(m s):

| Fermi level into the band (eV) | Holes per cm³ | xx | xy | xz | yy | yz | zz |
| --- | --- | --- | --- | --- | --- | --- | --- |
| −0.280 | 1.46×10¹⁶ | 0.0002 | 0.0000 | −0.0001 | 0.0003 | −0.0002 | 0.0006 |
| −0.260 | 3.16×10¹⁶ | 0.0005 | 0.0001 | −0.0003 | 0.0005 | −0.0005 | 0.0013 |
| −0.240 | 6.85×10¹⁶ | 0.0010 | 0.0001 | −0.0006 | 0.0012 | −0.0011 | 0.0029 |
| −0.220 | 1.48×10¹⁷ | 0.0023 | 0.0003 | −0.0012 | 0.0026 | −0.0023 | 0.0062 |
| −0.200 | 3.22×10¹⁷ | 0.0049 | 0.0006 | −0.0027 | 0.0056 | −0.0050 | 0.0135 |
| −0.180 | 6.97×10¹⁷ | 0.0106 | 0.0013 | −0.0058 | 0.0121 | −0.0108 | 0.0293 |
| −0.160 | 1.51×10¹⁸ | 0.0229 | 0.0028 | −0.0125 | 0.0262 | −0.0233 | 0.0634 |
| −0.140 | 3.27×10¹⁸ | 0.0494 | 0.0062 | −0.0271 | 0.0566 | −0.0504 | 0.1370 |
| −0.120 | 7.06×10¹⁸ | 0.1064 | 0.0133 | −0.0584 | 0.1219 | −0.1085 | 0.2950 |
| −0.100 | 1.52×10¹⁹ | 0.2275 | 0.0285 | −0.1249 | 0.2604 | −0.2318 | 0.6302 |
| −0.080 | 3.24×10¹⁹ | 0.4784 | 0.0605 | −0.2633 | 0.5473 | −0.4872 | 1.3240 |
| −0.060 | 6.80×10¹⁹ | 0.9727 | 0.1252 | −0.5381 | 1.1116 | −0.9896 | 2.6866 |

Between those rows, the 1.0×10¹⁷ holes per cm³ of a net doping of 10¹⁷ have this σ/τ, in the same unit:

```
    0.001517     0.000189    -0.000831
    0.000189     0.001737    -0.001546
   -0.000831    -0.001546     0.004206
```

Dividing by ne²/mₑ = 0.2818, also in that unit, gives 1/m in 1/mₑ:

```
    0.00538     0.00067    -0.00295
    0.00067     0.00616    -0.00549
   -0.00295    -0.00549     0.01493
```

Its principal masses are over 30 along [0 0 1], over 30 along [2 −1 0] and over 30 along [2 2 1]. The conductivity mass of grains side by side is their harmonic mean, 113 mₑ, which says only that the band is flat and its carriers are localised. The Fermi level lies 0.230 eV from the edge, inside the gap, where one parabolic band of free electrons would hold 3.41×10¹⁵ per cm³. The density-of-states mass is therefore (1.00×10¹⁷/3.41×10¹⁵)^(2/3) = 9.52 mₑ.

With four different tenths of the k-points left out of the fit, though never the two at the edges, the conductivity mass is 113.7, 115.5, 114.3 and 114.5. Its largest change, 2.2 mₑ, is taken as the error from the sampling.

For electrons at 300 K, BoltzTraP2 returned these densities and conductivities, with σ/τ in 10¹⁶ S/(m s):

| Fermi level into the band (eV) | Electrons per cm³ | xx | xy | xz | yy | yz | zz |
| --- | --- | --- | --- | --- | --- | --- | --- |
| −0.281 | 1.09×10¹⁶ | 0.0006 | −0.0003 | 0.0002 | 0.0011 | −0.0003 | 0.0009 |
| −0.261 | 2.37×10¹⁶ | 0.0013 | −0.0007 | 0.0005 | 0.0023 | −0.0006 | 0.0019 |
| −0.241 | 5.13×10¹⁶ | 0.0028 | −0.0015 | 0.0011 | 0.0051 | −0.0012 | 0.0041 |
| −0.221 | 1.11×10¹⁷ | 0.0062 | −0.0031 | 0.0023 | 0.0110 | −0.0026 | 0.0089 |
| −0.201 | 2.41×10¹⁷ | 0.0134 | −0.0068 | 0.0050 | 0.0239 | −0.0057 | 0.0192 |
| −0.181 | 5.22×10¹⁷ | 0.0289 | −0.0148 | 0.0109 | 0.0517 | −0.0123 | 0.0417 |
| −0.161 | 1.13×10¹⁸ | 0.0627 | −0.0320 | 0.0235 | 0.1120 | −0.0266 | 0.0902 |
| −0.141 | 2.45×10¹⁸ | 0.1355 | −0.0692 | 0.0509 | 0.2422 | −0.0576 | 0.1950 |
| −0.121 | 5.29×10¹⁸ | 0.2924 | −0.1491 | 0.1097 | 0.5222 | −0.1242 | 0.4204 |
| −0.101 | 1.14×10¹⁹ | 0.6274 | −0.3195 | 0.2347 | 1.1192 | −0.2664 | 0.9005 |
| −0.081 | 2.44×10¹⁹ | 1.3306 | −0.6754 | 0.4951 | 2.3677 | −0.5644 | 1.9034 |
| −0.061 | 5.16×10¹⁹ | 2.7543 | −1.3883 | 1.0130 | 4.8748 | −1.1654 | 3.9118 |

Between those rows, the 1.0×10¹⁷ electrons per cm³ of a net doping of 10¹⁷ have this σ/τ, in the same unit:

```
    0.005542    -0.002831     0.002083
   -0.002831     0.009910    -0.002356
    0.002083    -0.002356     0.007979
```

Dividing by ne²/mₑ = 0.2818, also in that unit, gives 1/m in 1/mₑ:

```
    0.01967    -0.01005     0.00739
   -0.01005     0.03517    -0.00836
    0.00739    -0.00836     0.02832
```

Its principal masses are 21 along [−1 1 −1], over 30 along (0.05, 0.58, 0.81) and over 30 along (0.91, 0.32, −0.28). The conductivity mass of grains side by side is their harmonic mean, 36.1 mₑ, which says only that the band is flat and its carriers are localised. The Fermi level lies 0.223 eV from the edge, inside the gap, where one parabolic band of free electrons would hold 4.46×10¹⁵ per cm³. The density-of-states mass is therefore (1.00×10¹⁷/4.46×10¹⁵)^(2/3) = 7.96 mₑ.

With four different tenths of the k-points left out of the fit, though never the two at the edges, the conductivity mass is 36.19, 36.30, 36.68 and 36.96. Its largest change, 0.88 mₑ, is taken as the error from the sampling. BoltzTraP2's four fits and sums, for both carriers, took 11 s on 4 CPUs (AMD EPYC).

Hotter carriers reach further from the edge, where a band is no longer a parabola and other valleys begin:

| Carriers | T (K) | Lightest | Middle | Heaviest | Conductivity mass | Density-of-states mass |
| --- | --- | --- | --- | --- | --- | --- |
| holes | 300 | over 30 | over 30 | over 30 | over 30 | 9.52 |
| holes | 600 | over 30 | over 30 | over 30 | over 30 | 5.65 |
| holes | 900 | over 30 | over 30 | over 30 | over 30 | 4.26 |
| electrons | 300 | 21.5 | over 30 | over 30 | over 30 | 7.96 |
| electrons | 600 | over 30 | over 30 | over 30 | over 30 | 5.34 |
| electrons | 900 | over 30 | over 30 | over 30 | over 30 | 4.14 |

#### The undoped crystal

A band holds carriers as N = 2(m kT/2πħ²)^(3/2) levels at its edge would, with m the density-of-states mass above. Heat then excites nᵢ = √(N_c N_v) exp(−E_g/2kT) of each kind. The gap is 0.287 + 1.554 = 1.841 eV, with the correction from the dielectric-dependent hybrid of r²SCAN, and is kept at its value for atoms at rest. Hybrids differ in how much exact exchange they mix in, and so in the gap. In the calculation of this polymorph's optics, HSE06 widens it by 1.423 − 0.298 = 1.125 eV. That would multiply nᵢ at 300 K by exp((1.554 − 1.125) eV/2kT), which is about 4000, and shows how uncertain nᵢ is.

| T (K) | N_c (per cm³) | N_v (per cm³) | E_g/2kT | nᵢ (per cm³) | Fermi level above the valence top (eV) |
| --- | --- | --- | --- | --- | --- |
| 300 | 5.63×10²⁰ | 7.37×10²⁰ | 35.60 | 2.24×10⁵ | 0.924 |
| 600 | 8.75×10²⁰ | 9.54×10²⁰ | 17.80 | 1.70×10¹³ | 0.923 |
| 900 | 1.10×10²¹ | 1.15×10²¹ | 11.87 | 7.88×10¹⁵ | 0.922 |

### Ordering S6

#### The bands

The cell, in Å, is the one relaxed in r²SCAN+rVV10, with 63 atoms. Tensors below are in its Cartesian frame, directions in square brackets are the nearest short multiples of its vectors, within 8°, and k-points are fractions of its reciprocal vectors.

```
   11.8889     0.0135     0.0625
   -4.4184    11.5937    -0.0003
   -3.7320    -5.5902    12.3047
```

The density was found in r²SCAN without spin–orbit coupling, in VASP, with plane waves to 500 eV on a 3×3×2 mesh. rVV10, which serves the forces, is left out.

VASP printed these iterations, with the energy, its change and the residuals:

```
       N       E                     dE             d eps       ncg     rms          rms(c)
DAV:   1    -0.101626045312E+04   -0.10163E+04   -0.17811E+01  9450   0.209E+01    0.224E+01
DAV:   2    -0.103397876389E+04   -0.17718E+02   -0.46010E+02 11055   0.569E+01    0.752E+01
DAV:   3    -0.102680185525E+04    0.71769E+01   -0.33611E+01 10260   0.175E+01    0.383E+01
DAV:   4    -0.101882490816E+04    0.79769E+01   -0.18296E+01 10440   0.190E+01    0.169E+01
DAV:   5    -0.101608076636E+04    0.27441E+01   -0.23146E+01 10890   0.119E+01    0.792E+00
DAV:   6    -0.101535478167E+04    0.72598E+00   -0.17424E+00 12420   0.879E+00    0.544E+00
DAV:   7    -0.101480214315E+04    0.55264E+00   -0.10578E+00 12180   0.768E+00    0.389E+00
DAV:   8    -0.101462963579E+04    0.17251E+00   -0.65230E-01 13005   0.394E+00    0.251E+00
DAV:   9    -0.101453101613E+04    0.98620E-01   -0.11109E-01 12420   0.255E+00    0.175E+00
DAV:  10    -0.101445614623E+04    0.74870E-01   -0.18093E-01 12240   0.317E+00    0.690E-01
DAV:  11    -0.101445795926E+04   -0.18130E-02   -0.98872E-02 11220   0.892E-01    0.381E-01
DAV:  12    -0.101445780639E+04    0.15287E-03   -0.14063E-02  9765   0.551E-01    0.279E-01
DAV:  13    -0.101445620799E+04    0.15984E-02   -0.69865E-03  8220   0.567E-01    0.108E-01
DAV:  14    -0.101445642439E+04   -0.21640E-03   -0.44248E-03 10290   0.209E-01    0.119E-01
DAV:  15    -0.101445620394E+04    0.22044E-03   -0.14000E-03  7110   0.195E-01    0.567E-02
DAV:  16    -0.101445619268E+04    0.11265E-04   -0.20823E-04  5520   0.651E-02    0.407E-02
DAV:  17    -0.101445618947E+04    0.32064E-05   -0.77122E-05  4500   0.569E-02
   1 F= -.10144562E+04 E0= -.10144562E+04  d E =-.670027E-11
```

Transport needs the bands' slopes within a few kT of each edge, which a uniform mesh smooths over where a valley is narrow. So the levels were found on a 4×4×4 mesh. No band bends sharply enough near an edge to need a finer spacing there. The mesh has 36 distinct k-points. 32 valence and 5 conduction bands come within 1.2 eV of the edges, and BoltzTraP2 fitted each by a Fourier series that reaches 91 Å in real space. The density, the levels and the fit took 5839 s on 60 CPUs (Intel Xeon).

These are the levels in eV that VASP returned at those k-points, beginning with the nearest to either edge. V1 is the highest valence level and C1 the lowest conduction level.

| k | V3 | V2 | V1 | C1 | C2 | C3 |
| --- | --- | --- | --- | --- | --- | --- |
| (0.5, 0, 0.5) | 1.3944 | 1.5048 | 1.6719 | 1.9731 | 2.1252 | 2.5606 |
| (0.5, 0.5, 0) | 1.3853 | 1.4807 | 1.6874 | 2.0214 | 2.1263 | 2.5966 |
| (0.25, 0, −0.25) | 1.3962 | 1.4966 | 1.6713 | 1.9764 | 2.1196 | 2.4299 |
| (0.5, 0.25, 0) | 1.3844 | 1.4746 | 1.6839 | 2.0118 | 2.1313 | 2.5864 |
| (0.25, 0.5, 0) | 1.3836 | 1.4813 | 1.6834 | 2.0086 | 2.1142 | 2.5956 |
| (0.25, 0.5, 0.25) | 1.3888 | 1.4791 | 1.6825 | 2.0052 | 2.1111 | 2.6038 |
| (0.25, −0.25, 0) | 1.3822 | 1.4834 | 1.6824 | 2.0010 | 2.1191 | 2.4355 |
| (0, 0, 0) | 1.4008 | 1.4884 | 1.6747 | 1.9800 | 2.1132 | 2.2982 |
| (0.5, 0.25, 0.25) | 1.3874 | 1.4936 | 1.6802 | 1.9968 | 2.1233 | 2.5667 |
| (0, 0.5, 0) | 1.3830 | 1.4836 | 1.6801 | 1.9969 | 2.1021 | 2.6344 |
| (0.25, 0.25, 0) | 1.3844 | 1.4742 | 1.6800 | 1.9991 | 2.1192 | 2.5908 |
| (0.5, 0, 0) | 1.4001 | 1.4687 | 1.6797 | 2.0021 | 2.1366 | 2.5861 |
| (0.25, 0, 0.5) | 1.3911 | 1.4973 | 1.6676 | 1.9810 | 2.1171 | 2.5386 |
| (0.25, 0.25, 0.25) | 1.3871 | 1.4878 | 1.6794 | 1.9979 | 2.1189 | 2.6194 |
| (0.5, 0.5, 0.25) | 1.3862 | 1.4719 | 1.6790 | 2.0117 | 2.1154 | 2.6282 |
| (0, 0.25, 0) | 1.3828 | 1.4865 | 1.6784 | 1.9888 | 2.1074 | 2.4354 |
| (0.25, 0.25, 0.5) | 1.3970 | 1.4916 | 1.6722 | 1.9824 | 2.1141 | 2.5698 |
| (0, 0, 0.25) | 1.3956 | 1.4871 | 1.6680 | 1.9827 | 2.1090 | 2.4089 |
| (0.25, 0, 0) | 1.4002 | 1.4766 | 1.6773 | 1.9908 | 2.1251 | 2.4422 |
| (0.25, −0.25, 0.25) | 1.3921 | 1.4661 | 1.6769 | 2.0032 | 2.1129 | 2.5244 |
| (0.25, 0.25, −0.25) | 1.3936 | 1.4786 | 1.6738 | 1.9839 | 2.1143 | 2.5380 |
| (0, 0.5, 0.25) | 1.3879 | 1.4805 | 1.6764 | 1.9954 | 2.1001 | 2.6041 |
| (0.5, 0, 0.25) | 1.3965 | 1.4881 | 1.6764 | 1.9879 | 2.1299 | 2.5725 |
| (0.5, 0.25, −0.25) | 1.3909 | 1.4640 | 1.6758 | 2.0025 | 2.1219 | 2.6211 |
| (0, 0.25, −0.25) | 1.3947 | 1.4814 | 1.6745 | 1.9855 | 2.1044 | 2.4390 |
| (0, 0, 0.5) | 1.3874 | 1.4878 | 1.6628 | 1.9866 | 2.1060 | 2.5312 |
| (0.25, 0, 0.25) | 1.3959 | 1.4783 | 1.6738 | 1.9948 | 2.1228 | 2.5501 |
| (0.25, 0.5, −0.25) | 1.3857 | 1.4726 | 1.6733 | 2.0007 | 2.1042 | 2.6481 |
| (0.5, 0.25, 0.5) | 1.3938 | 1.4845 | 1.6720 | 1.9874 | 2.1152 | 2.6001 |
| (0.25, −0.25, −0.25) | 1.3823 | 1.4913 | 1.6722 | 1.9934 | 2.1086 | 2.5006 |
| (0, 0.5, 0.5) | 1.3904 | 1.4775 | 1.6719 | 1.9942 | 2.0952 | 2.6180 |
| (0.25, 0.5, 0.5) | 1.3872 | 1.4710 | 1.6719 | 1.9969 | 2.1023 | 2.6390 |
| (0, 0.25, 0.25) | 1.3827 | 1.4858 | 1.6716 | 1.9933 | 2.1034 | 2.5595 |
| (0.5, 0.5, 0.5) | 1.3830 | 1.4624 | 1.6712 | 2.0028 | 2.1048 | 2.6573 |
| (0, 0.25, 0.5) | 1.3955 | 1.4801 | 1.6672 | 1.9907 | 2.0994 | 2.5624 |
| (0.25, −0.25, 0.5) | 1.3928 | 1.4755 | 1.6674 | 1.9964 | 2.1038 | 2.5918 |

BoltzTraP2 returned 1.6874 eV for the valence band's top and 1.9731 eV for the conduction band's bottom. Their difference is a gap of 0.286 eV, against 0.297 eV in the run that relaxed the cell, which had rVV10 and other settings. A semilocal gap is too narrow, and a hybrid functional widens it by mixing in exact exchange. In separate runs in our DFT code, the dielectric-dependent hybrid of r²SCAN made this state's gap 1.553 eV wider than r²SCAN did, so for transport the two sides were moved that much further apart. That matters only for carriers that heat excites across it, and leaves the masses as they are.

A series can swing between its points, so 40 further k-points beside the edges were calculated and kept out of the fit:

| k | V1 calculated | V1 fitted | C1 calculated | C1 fitted |
| --- | --- | --- | --- | --- |
| (0.007, −0.018, −0.011) | 1.6747 | 1.6747 | 1.9801 | 1.9801 |
| (−0.039, −0.013, 0.028) | 1.6746 | 1.6747 | 1.9800 | 1.9800 |
| (−0.024, 0.048, −0.071) | 1.6745 | 1.6745 | 1.9809 | 1.9809 |
| (−0.102, 0.088, 0.057) | 1.6754 | 1.6753 | 1.9827 | 1.9828 |
| (0.257, −0.018, 0.489) | 1.6677 | 1.6677 | 1.9821 | 1.9821 |
| (0.211, −0.013, −0.472) | 1.6661 | 1.6662 | 1.9816 | 1.9816 |
| (0.226, 0.048, 0.429) | 1.6689 | 1.6688 | 1.9851 | 1.9849 |
| (0.148, 0.088, −0.443) | 1.6659 | 1.6662 | 1.9801 | 1.9802 |
| (0.257, −0.018, −0.261) | 1.6711 | 1.6711 | 1.9767 | 1.9767 |
| (0.211, −0.013, −0.222) | 1.6712 | 1.6713 | 1.9773 | 1.9773 |
| (0.226, 0.048, −0.321) | 1.6689 | 1.6691 | 1.9742 | 1.9743 |
| (0.148, 0.088, −0.193) | 1.6722 | 1.6723 | 1.9766 | 1.9767 |
| (0.257, 0.232, 0.489) | 1.6722 | 1.6722 | 1.9820 | 1.9820 |
| (0.211, 0.237, −0.472) | 1.6709 | 1.6710 | 1.9814 | 1.9814 |
| (0.226, 0.298, 0.429) | 1.6742 | 1.6742 | 1.9887 | 1.9886 |
| (0.148, 0.338, −0.443) | 1.6715 | 1.6717 | 1.9865 | 1.9866 |
| (0.257, 0.482, −0.011) | 1.6831 | 1.6831 | 2.0088 | 2.0088 |
| (0.211, 0.487, 0.028) | 1.6832 | 1.6831 | 2.0059 | 2.0060 |
| (0.226, −0.452, −0.071) | 1.6806 | 1.6806 | 2.0054 | 2.0054 |
| (0.148, −0.412, 0.057) | 1.6828 | 1.6826 | 2.0009 | 2.0011 |
| (0.257, 0.482, 0.239) | 1.6831 | 1.6830 | 2.0056 | 2.0056 |
| (0.211, 0.487, 0.278) | 1.6810 | 1.6809 | 2.0022 | 2.0022 |
| (0.226, −0.452, 0.179) | 1.6841 | 1.6840 | 2.0062 | 2.0062 |
| (0.148, −0.412, 0.307) | 1.6779 | 1.6778 | 1.9990 | 1.9989 |
| (0.257, −0.268, −0.011) | 1.6827 | 1.6827 | 2.0022 | 2.0022 |
| (0.211, −0.263, 0.028) | 1.6824 | 1.6822 | 1.9995 | 1.9995 |
| (0.226, −0.202, −0.071) | 1.6793 | 1.6792 | 1.9940 | 1.9941 |
| (0.148, −0.162, 0.057) | 1.6789 | 1.6785 | 1.9904 | 1.9905 |
| (−0.493, −0.018, 0.489) | 1.6719 | 1.6719 | 1.9731 | 1.9732 |
| (0.461, −0.013, −0.472) | 1.6718 | 1.6718 | 1.9733 | 1.9733 |
| (0.476, 0.048, 0.429) | 1.6728 | 1.6727 | 1.9753 | 1.9753 |
| (0.398, 0.088, −0.443) | 1.6715 | 1.6716 | 1.9736 | 1.9739 |
| (−0.493, 0.232, −0.011) | 1.6833 | 1.6834 | 2.0109 | 2.0109 |
| (0.461, 0.237, 0.028) | 1.6836 | 1.6836 | 2.0101 | 2.0101 |
| (0.476, 0.298, −0.071) | 1.6828 | 1.6830 | 2.0139 | 2.0138 |
| (0.398, 0.338, 0.057) | 1.6854 | 1.6854 | 2.0134 | 2.0133 |
| (−0.493, 0.482, −0.011) | 1.6874 | 1.6874 | 2.0213 | 2.0213 |
| (0.461, 0.487, 0.028) | 1.6874 | 1.6874 | 2.0208 | 2.0208 |
| (0.476, −0.452, −0.071) | 1.6865 | 1.6865 | 2.0194 | 2.0193 |
| (0.398, −0.412, 0.057) | 1.6868 | 1.6867 | 2.0182 | 2.0180 |

Over all the bands, weighted by how near each level is to its edge, the root mean square miss is 0.3 meV. The series doesn't overshoot the calculated edges.

#### Valleys and band edges

A valley is a minimum of a band's distance from the gap. Minima with a barrier of under 15 meV between them count as one valley, which is placed at a point of symmetry if it holds one, and its depth is that of its lowest point. These lie within 0.3 eV of their edge. Copies are those that symmetry makes, less any that are joined in that way, and more copies or bands hold more carriers at the same energy.

| Carriers | k | Depth (eV) | Copies | Bands |
| --- | --- | --- | --- | --- |
| holes | (0.5, 0.5, 0) | 0.000 | 1 | 1 |
| holes | (0.5, 0, 0.5) | 0.183 | 1 | 1 |
| holes | (0, 0, 0) | 0.287 | 1 | 1 |
| electrons | (0.5, 0, 0.5) | 0.000 | 1 | 1 |
| electrons | (0, 0.5, 0.5) | 0.122 | 1 | 1 |

The highest valence band is 0.02 eV wide among the calculated points, and the lowest conduction band 0.05 eV.

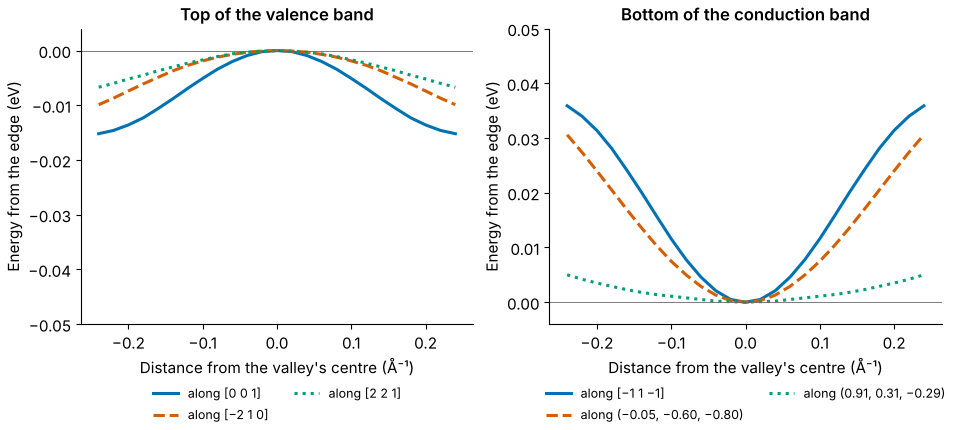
The interpolated bands of state S6 of Na9CaCu9Hg6Pd2Br36 near each edge, in r²SCAN, along the three principal axes of that side's conductivity. Thick lines are the band at the edge, and thin ones any of the next three that come into view. The two panels have their own scales.

The band at the holes' edge, in eV from that edge, through k = (0.5, 0.5, 0):

| Distance (Å⁻¹) | Along [0 0 1] | Along [−2 1 0] | Along [2 2 1] |
| --- | --- | --- | --- |
| −0.24 | −0.0152 | −0.0099 | −0.0067 |
| −0.22 | −0.0146 | −0.0087 | −0.0060 |
| −0.20 | −0.0136 | −0.0074 | −0.0052 |
| −0.18 | −0.0123 | −0.0061 | −0.0045 |
| −0.16 | −0.0106 | −0.0049 | −0.0037 |
| −0.14 | −0.0088 | −0.0037 | −0.0030 |
| −0.12 | −0.0069 | −0.0027 | −0.0023 |
| −0.10 | −0.0051 | −0.0019 | −0.0017 |
| −0.08 | −0.0034 | −0.0012 | −0.0011 |
| −0.06 | −0.0020 | −0.0007 | −0.0006 |
| −0.04 | −0.0009 | −0.0003 | −0.0003 |
| −0.02 | −0.0002 | −0.0001 | −0.0001 |
| 0.00 | 0.0000 | 0.0000 | 0.0000 |
| 0.02 | −0.0002 | −0.0001 | −0.0001 |
| 0.04 | −0.0009 | −0.0003 | −0.0003 |
| 0.06 | −0.0020 | −0.0007 | −0.0006 |
| 0.08 | −0.0034 | −0.0012 | −0.0011 |
| 0.10 | −0.0051 | −0.0019 | −0.0017 |
| 0.12 | −0.0069 | −0.0027 | −0.0023 |
| 0.14 | −0.0088 | −0.0037 | −0.0030 |
| 0.16 | −0.0106 | −0.0049 | −0.0037 |
| 0.18 | −0.0123 | −0.0061 | −0.0045 |
| 0.20 | −0.0136 | −0.0074 | −0.0052 |
| 0.22 | −0.0146 | −0.0087 | −0.0060 |
| 0.24 | −0.0152 | −0.0099 | −0.0067 |

Its rise is its mean move away from the gap at ±0.04 Å⁻¹, and a parabola has m/mₑ = 3.81 eV Å² × k² over that rise. These masses are the fitted series' at this one point, and the next section's average over all the warm carriers.

| Along | Rise (meV) | Mass (mₑ) |
| --- | --- | --- |
| [0 0 1] | 0.90 | 6.8 |
| [−2 1 0] | 0.30 | 20 |
| [2 2 1] | 0.30 | 20 |

The band at the electrons' edge, in eV from that edge, through k = (0.5, 0, 0.5):

| Distance (Å⁻¹) | Along [−1 1 −1] | Along (−0.05, −0.60, −0.80) | Along (0.91, 0.31, −0.29) |
| --- | --- | --- | --- |
| −0.24 | 0.0359 | 0.0306 | 0.0050 |
| −0.22 | 0.0340 | 0.0274 | 0.0042 |
| −0.20 | 0.0314 | 0.0240 | 0.0035 |
| −0.18 | 0.0281 | 0.0205 | 0.0029 |
| −0.16 | 0.0242 | 0.0170 | 0.0023 |
| −0.14 | 0.0201 | 0.0136 | 0.0018 |
| −0.12 | 0.0158 | 0.0104 | 0.0014 |
| −0.10 | 0.0116 | 0.0075 | 0.0011 |
| −0.08 | 0.0078 | 0.0050 | 0.0008 |
| −0.06 | 0.0046 | 0.0029 | 0.0005 |
| −0.04 | 0.0021 | 0.0013 | 0.0002 |
| −0.02 | 0.0005 | 0.0003 | 0.0001 |
| 0.00 | 0.0000 | 0.0000 | 0.0000 |
| 0.02 | 0.0005 | 0.0003 | 0.0001 |
| 0.04 | 0.0021 | 0.0013 | 0.0002 |
| 0.06 | 0.0046 | 0.0029 | 0.0005 |
| 0.08 | 0.0078 | 0.0050 | 0.0008 |
| 0.10 | 0.0116 | 0.0075 | 0.0011 |
| 0.12 | 0.0158 | 0.0104 | 0.0014 |
| 0.14 | 0.0201 | 0.0136 | 0.0018 |
| 0.16 | 0.0242 | 0.0170 | 0.0023 |
| 0.18 | 0.0281 | 0.0205 | 0.0029 |
| 0.20 | 0.0314 | 0.0240 | 0.0035 |
| 0.22 | 0.0340 | 0.0274 | 0.0042 |
| 0.24 | 0.0359 | 0.0306 | 0.0050 |

Its rises and masses are found in the same way.

| Along | Rise (meV) | Mass (mₑ) |
| --- | --- | --- |
| [−1 1 −1] | 2.10 | 2.9 |
| (−0.05, −0.60, −0.80) | 1.30 | 4.7 |
| (0.91, 0.31, −0.29) | 0.20 | flat |

#### Effective masses

The mass that counts for conduction averages over every valley and band that the carriers occupy. With one time τ between collisions, σ = ne²τ/m, so the calculated σ/τ and n give the tensor 1/m without any knowledge of τ.

For holes at 300 K, BoltzTraP2 returned these densities and conductivities, with σ/τ in 10¹⁶ S/(m s):

| Fermi level into the band (eV) | Holes per cm³ | xx | xy | xz | yy | yz | zz |
| --- | --- | --- | --- | --- | --- | --- | --- |
| −0.290 | 1.01×10¹⁶ | 0.0001 | 0.0000 | −0.0001 | 0.0002 | −0.0002 | 0.0004 |
| −0.270 | 2.19×10¹⁶ | 0.0003 | 0.0000 | −0.0002 | 0.0004 | −0.0003 | 0.0009 |
| −0.250 | 4.74×10¹⁶ | 0.0007 | 0.0001 | −0.0004 | 0.0008 | −0.0007 | 0.0020 |
| −0.230 | 1.03×10¹⁷ | 0.0015 | 0.0002 | −0.0009 | 0.0017 | −0.0016 | 0.0042 |
| −0.210 | 2.23×10¹⁷ | 0.0033 | 0.0005 | −0.0019 | 0.0037 | −0.0034 | 0.0092 |
| −0.190 | 4.82×10¹⁷ | 0.0071 | 0.0011 | −0.0041 | 0.0079 | −0.0073 | 0.0199 |
| −0.170 | 1.05×10¹⁸ | 0.0153 | 0.0024 | −0.0088 | 0.0172 | −0.0158 | 0.0431 |
| −0.150 | 2.26×10¹⁸ | 0.0331 | 0.0051 | −0.0191 | 0.0372 | −0.0342 | 0.0931 |
| −0.130 | 4.89×10¹⁸ | 0.0713 | 0.0111 | −0.0413 | 0.0803 | −0.0737 | 0.2009 |
| −0.110 | 1.06×10¹⁹ | 0.1531 | 0.0238 | −0.0888 | 0.1723 | −0.1582 | 0.4312 |
| −0.090 | 2.26×10¹⁹ | 0.3251 | 0.0508 | −0.1887 | 0.3657 | −0.3357 | 0.9146 |
| −0.070 | 4.79×10¹⁹ | 0.6739 | 0.1063 | −0.3923 | 0.7577 | −0.6955 | 1.8934 |
| −0.050 | 9.91×10¹⁹ | 1.3310 | 0.2141 | −0.7795 | 1.4945 | −1.3712 | 3.7281 |

Between those rows, the 1.0×10¹⁷ holes per cm³ of a net doping of 10¹⁷ have this σ/τ, in the same unit:

```
    0.001464     0.000227    -0.000847
    0.000227     0.001647    -0.001513
   -0.000847    -0.001513     0.004123
```

Dividing by ne²/mₑ = 0.2818, also in that unit, gives 1/m in 1/mₑ:

```
    0.00519     0.00080    -0.00301
    0.00080     0.00585    -0.00537
   -0.00301    -0.00537     0.01463
```

Its principal masses are over 30 along [0 0 1], over 30 along [2 −1 0] and over 30 along [2 2 1]. The conductivity mass of grains side by side is their harmonic mean, 117 mₑ, which says only that the band is flat and its carriers are localised. The Fermi level lies 0.231 eV from the edge, inside the gap, where one parabolic band of free electrons would hold 3.34×10¹⁵ per cm³. The density-of-states mass is therefore (1.00×10¹⁷/3.34×10¹⁵)^(2/3) = 9.64 mₑ.

With four different tenths of the k-points left out of the fit, though never the two at the edges, the conductivity mass is 117.1, 118.7, 118.1 and 118.0. Its largest change, 1.8 mₑ, is taken as the error from the sampling.

For electrons at 300 K, BoltzTraP2 returned these densities and conductivities, with σ/τ in 10¹⁶ S/(m s):

| Fermi level into the band (eV) | Electrons per cm³ | xx | xy | xz | yy | yz | zz |
| --- | --- | --- | --- | --- | --- | --- | --- |
| −0.279 | 1.16×10¹⁶ | 0.0007 | −0.0003 | 0.0003 | 0.0012 | −0.0003 | 0.0010 |
| −0.259 | 2.51×10¹⁶ | 0.0015 | −0.0007 | 0.0006 | 0.0026 | −0.0006 | 0.0021 |
| −0.239 | 5.43×10¹⁶ | 0.0031 | −0.0016 | 0.0012 | 0.0055 | −0.0014 | 0.0046 |
| −0.219 | 1.18×10¹⁷ | 0.0068 | −0.0034 | 0.0026 | 0.0120 | −0.0029 | 0.0099 |
| −0.199 | 2.55×10¹⁷ | 0.0148 | −0.0074 | 0.0057 | 0.0260 | −0.0064 | 0.0215 |
| −0.179 | 5.53×10¹⁷ | 0.0320 | −0.0159 | 0.0124 | 0.0563 | −0.0138 | 0.0466 |
| −0.159 | 1.20×10¹⁸ | 0.0693 | −0.0345 | 0.0268 | 0.1220 | −0.0298 | 0.1010 |
| −0.139 | 2.59×10¹⁸ | 0.1500 | −0.0746 | 0.0579 | 0.2637 | −0.0644 | 0.2183 |
| −0.119 | 5.61×10¹⁸ | 0.3235 | −0.1608 | 0.1248 | 0.5684 | −0.1389 | 0.4705 |
| −0.099 | 1.21×10¹⁹ | 0.6936 | −0.3442 | 0.2668 | 1.2174 | −0.2978 | 1.0073 |
| −0.079 | 2.58×10¹⁹ | 1.4694 | −0.7265 | 0.5620 | 2.5717 | −0.6300 | 2.1259 |
| −0.059 | 5.44×10¹⁹ | 3.0341 | −1.4888 | 1.1464 | 5.2792 | −1.2974 | 4.3560 |

Between those rows, the 1.0×10¹⁷ electrons per cm³ of a net doping of 10¹⁷ have this σ/τ, in the same unit:

```
    0.005792    -0.002883     0.002239
   -0.002883     0.010190    -0.002489
    0.002239    -0.002489     0.008438
```

Dividing by ne²/mₑ = 0.2818, also in that unit, gives 1/m in 1/mₑ:

```
    0.02055    -0.01023     0.00795
   -0.01023     0.03616    -0.00883
    0.00795    -0.00883     0.02994
```

Its principal masses are 21 along [−1 1 −1], over 30 along (0.05, 0.60, 0.80) and over 30 along (0.91, 0.31, −0.29). The conductivity mass of grains side by side is their harmonic mean, 34.6 mₑ, which says only that the band is flat and its carriers are localised. The Fermi level lies 0.223 eV from the edge, inside the gap, where one parabolic band of free electrons would hold 4.51×10¹⁵ per cm³. The density-of-states mass is therefore (1.00×10¹⁷/4.51×10¹⁵)^(2/3) = 7.89 mₑ.

With four different tenths of the k-points left out of the fit, though never the two at the edges, the conductivity mass is 34.72, 34.84, 35.17 and 35.46. Its largest change, 0.85 mₑ, is taken as the error from the sampling. BoltzTraP2's four fits and sums, for both carriers, took 9 s on 4 CPUs (AMD EPYC).

Hotter carriers reach further from the edge, where a band is no longer a parabola and other valleys begin:

| Carriers | T (K) | Lightest | Middle | Heaviest | Conductivity mass | Density-of-states mass |
| --- | --- | --- | --- | --- | --- | --- |
| holes | 300 | over 30 | over 30 | over 30 | over 30 | 9.64 |
| holes | 600 | over 30 | over 30 | over 30 | over 30 | 5.69 |
| holes | 900 | over 30 | over 30 | over 30 | over 30 | 4.27 |
| electrons | 300 | 20.6 | over 30 | over 30 | over 30 | 7.89 |
| electrons | 600 | over 30 | over 30 | over 30 | over 30 | 5.31 |
| electrons | 900 | over 30 | over 30 | over 30 | over 30 | 4.13 |

#### The undoped crystal

A band holds carriers as N = 2(m kT/2πħ²)^(3/2) levels at its edge would, with m the density-of-states mass above. Heat then excites nᵢ = √(N_c N_v) exp(−E_g/2kT) of each kind. The gap is 0.286 + 1.553 = 1.839 eV, with the correction from the dielectric-dependent hybrid of r²SCAN, and is kept at its value for atoms at rest. Hybrids differ in how much exact exchange they mix in, and so in the gap. In the calculation of this polymorph's optics, HSE06 widens it by 1.423 − 0.298 = 1.125 eV. That would multiply nᵢ at 300 K by exp((1.553 − 1.125) eV/2kT), which is about 3900, and shows how uncertain nᵢ is.

| T (K) | N_c (per cm³) | N_v (per cm³) | E_g/2kT | nᵢ (per cm³) | Fermi level above the valence top (eV) |
| --- | --- | --- | --- | --- | --- |
| 300 | 5.56×10²⁰ | 7.51×10²⁰ | 35.56 | 2.32×10⁵ | 0.923 |
| 600 | 8.70×10²⁰ | 9.63×10²⁰ | 17.78 | 1.73×10¹³ | 0.922 |
| 900 | 1.09×10²¹ | 1.15×10²¹ | 11.85 | 7.97×10¹⁵ | 0.921 |

#### Limits

A mass's error bar is its largest change when a tenth of the k-points is left out of the fit. That covers the sampling alone, and not the functional or the model. Spin–orbit coupling is left out of S9 and S6, though heavy elements make up much of a band edge in the run that relaxed the cell, so that side's mass is uncertain. No Boltzmann mobility of S9 is given. The least direct gap is under 0.5 eV in the r²SCAN+rVV10 run that relaxed the cell, so the lightest mass is probably too small. Whether the crystal can be doped is a question for its defects.

## Thermoelectric transport

The bands are VASP's, in r²SCAN, with a Hubbard U where the polymorph has one.

### Thermoelectric transport in Na9CaCu9Hg6Pd2Br36 (S6)

State S9 stands for the polymorph. Values are also given for S6, which has no share of its own. The bands, and any rates of scattering, are those of the calculation of the carriers.

### Ordering S9

#### From the bands alone

The Seebeck coefficient S is the mean entropy that a carrier takes with it, over its charge. It depends on how the time between collisions changes with energy, and not on its size, so with few carriers, all of one kind, the bands nearly settle it. Rigid bands are filled to each doping. Two simple models show how much it hangs on the scattering: one time for all carriers, and a rate in proportion to the density of states, as sound waves give. σ/τ is the conductivity for each second of that one time. A mean S is tr(σS)/tr σ, in which each direction counts by its conductivity, so off-diagonal terms can put it outside the three entries shown. The second model's rate can turn the sign of S, which is that model's doing and no prediction. Where heat excites about as many carriers as the doping gives, electrons and holes cancel in S, which then hangs on the gap and on the ratio of their times.

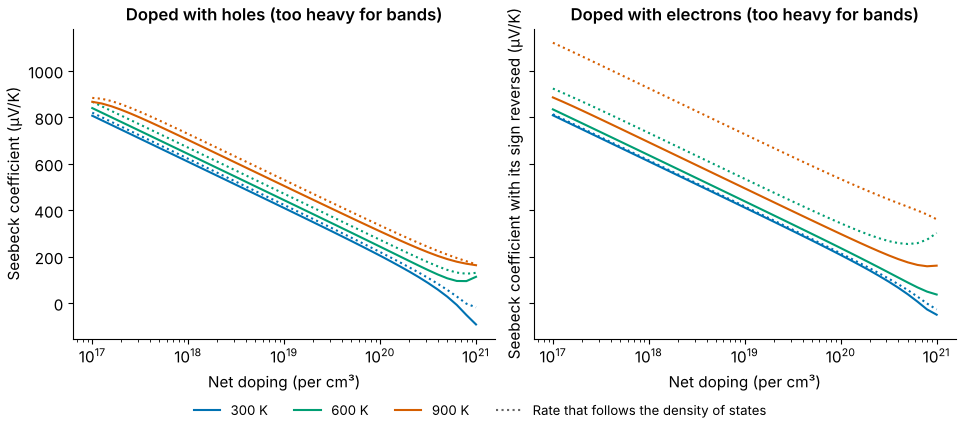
The Seebeck coefficient of state S9 of Na9CaCu9Hg6Pd2Br36 (S6) from its bands alone, for grains side by side. Solid lines give every carrier the same time between collisions, and dotted ones a rate of scattering in proportion to the density of states. Where the carriers are too heavy for bands, the values are only formal.

With holes, which are too heavy for band transport, so that these are formal values, BoltzTraP2's sums give the following, with S in μV/K:

| T (K) | Net doping per cm³ | Fermi level into the band (eV) | S xx | S yy | S zz | Mean S | Mean S in the second model | σ/τ (S/(m s)) |
| --- | --- | --- | --- | --- | --- | --- | --- | --- |
| 300 | 10¹⁷ | −0.230 | +808 | +809 | +805 | +807 | +820 | 2.49×10¹³ |
| 300 | 3×10¹⁷ | −0.202 | +714 | +715 | +710 | +712 | +725 | 7.46×10¹³ |
| 300 | 10¹⁸ | −0.171 | +610 | +611 | +606 | +609 | +622 | 2.48×10¹⁴ |
| 300 | 3×10¹⁸ | −0.142 | +515 | +516 | +512 | +514 | +527 | 7.44×10¹⁴ |
| 300 | 10¹⁹ | −0.111 | +411 | +412 | +407 | +410 | +423 | 2.47×10¹⁵ |
| 300 | 3×10¹⁹ | −0.082 | +315 | +316 | +311 | +313 | +327 | 7.26×10¹⁵ |
| 300 | 10²⁰ | −0.049 | +206 | +207 | +203 | +205 | +220 | 2.27×10¹⁶ |
| 300 | 3×10²⁰ | −0.015 | +94 | +97 | +92 | +93 | +114 | 5.50×10¹⁶ |
| 300 | 10²¹ | +0.058 | −93 | −44 | −62 | −92 | −18 | 3.99×10¹⁶ |
| 600 | 10¹⁷ | −0.474 | +837 | +872 | +849 | +840 | +867 | 1.32×10¹³ |
| 600 | 3×10¹⁷ | −0.417 | +743 | +778 | +755 | +746 | +773 | 3.95×10¹³ |
| 600 | 10¹⁸ | −0.355 | +639 | +675 | +651 | +642 | +669 | 1.32×10¹⁴ |
| 600 | 3×10¹⁸ | −0.298 | +544 | +580 | +557 | +547 | +575 | 3.94×10¹⁴ |
| 600 | 10¹⁹ | −0.235 | +440 | +476 | +453 | +443 | +471 | 1.31×10¹⁵ |
| 600 | 3×10¹⁹ | −0.178 | +345 | +382 | +358 | +348 | +376 | 3.86×10¹⁵ |
| 600 | 10²⁰ | −0.112 | +239 | +279 | +254 | +243 | +273 | 1.22×10¹⁶ |
| 600 | 3×10²⁰ | −0.046 | +141 | +190 | +159 | +147 | +180 | 3.13×10¹⁶ |
| 600 | 10²¹ | +0.071 | +83 | +149 | +98 | +113 | +130 | 6.49×10¹⁶ |
| 900 | 10¹⁷ | −0.724 | +824 | +903 | +872 | +867 | +884 | 1.04×10¹³ |
| 900 | 3×10¹⁷ | −0.640 | +780 | +853 | +800 | +803 | +827 | 3.07×10¹³ |
| 900 | 10¹⁸ | −0.546 | +683 | +754 | +699 | +703 | +728 | 1.02×10¹⁴ |
| 900 | 3×10¹⁸ | −0.461 | +588 | +660 | +605 | +608 | +634 | 3.06×10¹⁴ |
| 900 | 10¹⁹ | −0.367 | +485 | +557 | +501 | +505 | +530 | 1.02×10¹⁵ |
| 900 | 3×10¹⁹ | −0.281 | +390 | +463 | +407 | +411 | +436 | 3.03×10¹⁵ |
| 900 | 10²⁰ | −0.184 | +287 | +361 | +304 | +309 | +334 | 9.80×10¹⁵ |
| 900 | 3×10²⁰ | −0.087 | +195 | +274 | +213 | +223 | +246 | 2.72×10¹⁶ |
| 900 | 10²¹ | +0.053 | +118 | +202 | +137 | +163 | +167 | 7.92×10¹⁶ |

With four different tenths of the k-points left out of the fit, the mean S at 300 K and 10¹⁹ holes per cm³ is +409.3, +409.6, +409.5 and +409.6.

With electrons, which are too heavy for band transport, so that these are formal values, BoltzTraP2's sums give the following, with S in μV/K:

| T (K) | Net doping per cm³ | Fermi level into the band (eV) | S xx | S yy | S zz | Mean S | Mean S in the second model | σ/τ (S/(m s)) |
| --- | --- | --- | --- | --- | --- | --- | --- | --- |
| 300 | 10¹⁷ | −0.223 | −826 | −807 | −804 | −809 | −813 | 7.81×10¹³ |
| 300 | 3×10¹⁷ | −0.195 | −731 | −712 | −709 | −714 | −719 | 2.34×10¹⁴ |
| 300 | 10¹⁸ | −0.164 | −627 | −608 | −605 | −610 | −615 | 7.80×10¹⁴ |
| 300 | 3×10¹⁸ | −0.135 | −532 | −514 | −511 | −516 | −520 | 2.34×10¹⁵ |
| 300 | 10¹⁹ | −0.104 | −428 | −409 | −406 | −411 | −416 | 7.74×10¹⁵ |
| 300 | 3×10¹⁹ | −0.075 | −332 | −313 | −310 | −315 | −321 | 2.28×10¹⁶ |
| 300 | 10²⁰ | −0.042 | −225 | −205 | −202 | −207 | −215 | 7.13×10¹⁶ |
| 300 | 3×10²⁰ | −0.008 | −118 | −95 | −93 | −99 | −111 | 1.74×10¹⁷ |
| 300 | 10²¹ | +0.059 | −13 | +72 | +76 | +50 | +27 | 1.76×10¹⁷ |
| 600 | 10¹⁷ | −0.469 | −859 | −829 | −828 | −834 | −924 | 3.93×10¹³ |
| 600 | 3×10¹⁷ | −0.412 | −766 | −735 | −734 | −740 | −835 | 1.18×10¹⁴ |
| 600 | 10¹⁸ | −0.350 | −662 | −632 | −631 | −637 | −733 | 3.94×10¹⁴ |
| 600 | 3×10¹⁸ | −0.293 | −568 | −537 | −536 | −542 | −638 | 1.18×10¹⁵ |
| 600 | 10¹⁹ | −0.231 | −464 | −433 | −432 | −438 | −535 | 3.91×10¹⁵ |
| 600 | 3×10¹⁹ | −0.173 | −369 | −338 | −337 | −343 | −442 | 1.16×10¹⁶ |
| 600 | 10²⁰ | −0.108 | −264 | −231 | −230 | −237 | −344 | 3.66×10¹⁶ |
| 600 | 3×10²⁰ | −0.043 | −167 | −129 | −129 | −137 | −270 | 9.36×10¹⁶ |
| 600 | 10²¹ | +0.059 | −73 | −23 | −27 | −37 | −302 | 1.67×10¹⁷ |
| 900 | 10¹⁷ | −0.721 | −910 | −886 | −881 | −886 | −1121 | 2.88×10¹³ |
| 900 | 3×10¹⁷ | −0.636 | −819 | −795 | −794 | −796 | −1029 | 8.58×10¹³ |
| 900 | 10¹⁸ | −0.543 | −716 | −691 | −692 | −693 | −925 | 2.86×10¹⁴ |
| 900 | 3×10¹⁸ | −0.458 | −621 | −596 | −597 | −598 | −830 | 8.56×10¹⁴ |
| 900 | 10¹⁹ | −0.364 | −518 | −493 | −493 | −494 | −727 | 2.84×10¹⁵ |
| 900 | 3×10¹⁹ | −0.278 | −423 | −399 | −399 | −400 | −634 | 8.45×10¹⁵ |
| 900 | 10²⁰ | −0.181 | −321 | −297 | −297 | −298 | −534 | 2.72×10¹⁶ |
| 900 | 3×10²⁰ | −0.085 | −231 | −209 | −211 | −210 | −451 | 7.36×10¹⁶ |
| 900 | 10²¹ | +0.054 | −161 | −171 | −174 | −162 | −361 | 1.84×10¹⁷ |

With four different tenths of the k-points left out of the fit, the mean S at 300 K and 10¹⁹ electrons per cm³ is −411.4, −411.4, −411.0 and −412.1.

### Ordering S6

#### From the bands alone

The Seebeck coefficient S is the mean entropy that a carrier takes with it, over its charge. It depends on how the time between collisions changes with energy, and not on its size, so with few carriers, all of one kind, the bands nearly settle it. Rigid bands are filled to each doping. Two simple models show how much it hangs on the scattering: one time for all carriers, and a rate in proportion to the density of states, as sound waves give. σ/τ is the conductivity for each second of that one time. A mean S is tr(σS)/tr σ, in which each direction counts by its conductivity, so off-diagonal terms can put it outside the three entries shown. The second model's rate can turn the sign of S, which is that model's doing and no prediction. Where heat excites about as many carriers as the doping gives, electrons and holes cancel in S, which then hangs on the gap and on the ratio of their times.

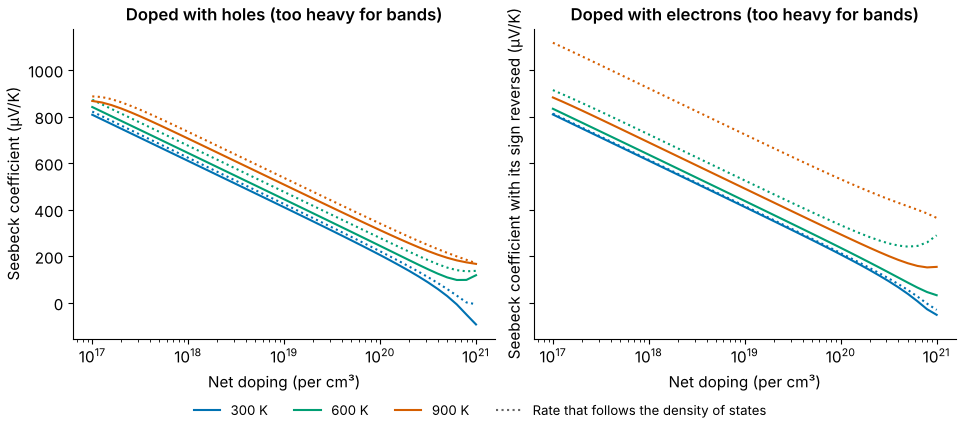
The Seebeck coefficient of state S6 of Na9CaCu9Hg6Pd2Br36 from its bands alone, for grains side by side. Solid lines give every carrier the same time between collisions, and dotted ones a rate of scattering in proportion to the density of states. Where the carriers are too heavy for bands, the values are only formal.

With holes, which are too heavy for band transport, so that these are formal values, BoltzTraP2's sums give the following, with S in μV/K:

| T (K) | Net doping per cm³ | Fermi level into the band (eV) | S xx | S yy | S zz | Mean S | Mean S in the second model | σ/τ (S/(m s)) |
| --- | --- | --- | --- | --- | --- | --- | --- | --- |
| 300 | 10¹⁷ | −0.231 | +809 | +810 | +806 | +808 | +821 | 2.41×10¹³ |
| 300 | 3×10¹⁷ | −0.202 | +714 | +716 | +711 | +713 | +727 | 7.23×10¹³ |
| 300 | 10¹⁸ | −0.171 | +611 | +612 | +607 | +609 | +623 | 2.41×10¹⁴ |
| 300 | 3×10¹⁸ | −0.143 | +516 | +517 | +512 | +514 | +528 | 7.22×10¹⁴ |
| 300 | 10¹⁹ | −0.111 | +412 | +413 | +408 | +410 | +424 | 2.39×10¹⁵ |
| 300 | 3×10¹⁹ | −0.083 | +315 | +317 | +312 | +314 | +328 | 7.04×10¹⁵ |
| 300 | 10²⁰ | −0.050 | +207 | +208 | +203 | +205 | +221 | 2.20×10¹⁶ |
| 300 | 3×10²⁰ | −0.016 | +95 | +98 | +92 | +94 | +115 | 5.35×10¹⁶ |
| 300 | 10²¹ | +0.057 | −94 | −45 | −62 | −93 | −6 | 3.93×10¹⁶ |
| 600 | 10¹⁷ | −0.474 | +839 | +875 | +852 | +841 | +872 | 1.28×10¹³ |
| 600 | 3×10¹⁷ | −0.417 | +744 | +781 | +758 | +747 | +778 | 3.85×10¹³ |
| 600 | 10¹⁸ | −0.355 | +640 | +677 | +654 | +643 | +675 | 1.28×10¹⁴ |
| 600 | 3×10¹⁸ | −0.298 | +546 | +583 | +560 | +548 | +580 | 3.84×10¹⁴ |
| 600 | 10¹⁹ | −0.236 | +442 | +479 | +456 | +444 | +476 | 1.27×10¹⁵ |
| 600 | 3×10¹⁹ | −0.178 | +347 | +385 | +361 | +349 | +382 | 3.77×10¹⁵ |
| 600 | 10²⁰ | −0.113 | +241 | +282 | +257 | +244 | +278 | 1.19×10¹⁶ |
| 600 | 3×10²⁰ | −0.046 | +143 | +194 | +162 | +148 | +187 | 3.06×10¹⁶ |
| 600 | 10²¹ | +0.072 | +89 | +151 | +103 | +118 | +137 | 6.42×10¹⁶ |
| 900 | 10¹⁷ | −0.725 | +823 | +901 | +874 | +867 | +887 | 1.03×10¹³ |
| 900 | 3×10¹⁷ | −0.640 | +783 | +855 | +804 | +805 | +833 | 3.03×10¹³ |
| 900 | 10¹⁸ | −0.546 | +686 | +757 | +703 | +705 | +734 | 1.01×10¹⁴ |
| 900 | 3×10¹⁸ | −0.461 | +592 | +663 | +609 | +611 | +640 | 3.02×10¹⁴ |
| 900 | 10¹⁹ | −0.367 | +488 | +559 | +505 | +507 | +536 | 1.00×10¹⁵ |
| 900 | 3×10¹⁹ | −0.281 | +394 | +465 | +411 | +413 | +442 | 2.99×10¹⁵ |
| 900 | 10²⁰ | −0.184 | +291 | +364 | +308 | +312 | +340 | 9.68×10¹⁵ |
| 900 | 3×10²⁰ | −0.088 | +200 | +277 | +218 | +226 | +252 | 2.69×10¹⁶ |
| 900 | 10²¹ | +0.054 | +123 | +203 | +142 | +167 | +170 | 7.99×10¹⁶ |

With four different tenths of the k-points left out of the fit, the mean S at 300 K and 10¹⁹ holes per cm³ is +409.9, +410.2, +410.1 and +410.2.

With electrons, which are too heavy for band transport, so that these are formal values, BoltzTraP2's sums give the following, with S in μV/K:

| T (K) | Net doping per cm³ | Fermi level into the band (eV) | S xx | S yy | S zz | Mean S | Mean S in the second model | σ/τ (S/(m s)) |
| --- | --- | --- | --- | --- | --- | --- | --- | --- |
| 300 | 10¹⁷ | −0.223 | −826 | −807 | −804 | −809 | −813 | 8.14×10¹³ |
| 300 | 3×10¹⁷ | −0.195 | −731 | −712 | −709 | −714 | −718 | 2.44×10¹⁴ |
| 300 | 10¹⁸ | −0.163 | −627 | −608 | −605 | −610 | −614 | 8.13×10¹⁴ |
| 300 | 3×10¹⁸ | −0.135 | −532 | −514 | −511 | −516 | −519 | 2.44×10¹⁵ |
| 300 | 10¹⁹ | −0.104 | −428 | −409 | −406 | −411 | −415 | 8.07×10¹⁵ |
| 300 | 3×10¹⁹ | −0.075 | −332 | −313 | −311 | −315 | −320 | 2.38×10¹⁶ |
| 300 | 10²⁰ | −0.042 | −224 | −205 | −202 | −207 | −214 | 7.43×10¹⁶ |
| 300 | 3×10²⁰ | −0.008 | −117 | −96 | −93 | −99 | −110 | 1.82×10¹⁷ |
| 300 | 10²¹ | +0.060 | −8 | +74 | +76 | +52 | +30 | 1.83×10¹⁷ |
| 600 | 10¹⁷ | −0.469 | −857 | −828 | −827 | −833 | −914 | 4.09×10¹³ |
| 600 | 3×10¹⁷ | −0.412 | −764 | −734 | −733 | −739 | −825 | 1.23×10¹⁴ |
| 600 | 10¹⁸ | −0.350 | −660 | −631 | −630 | −636 | −723 | 4.09×10¹⁴ |
| 600 | 3×10¹⁸ | −0.293 | −566 | −536 | −535 | −541 | −629 | 1.23×10¹⁵ |
| 600 | 10¹⁹ | −0.231 | −462 | −432 | −431 | −437 | −525 | 4.06×10¹⁵ |
| 600 | 3×10¹⁹ | −0.173 | −367 | −337 | −336 | −342 | −432 | 1.20×10¹⁶ |
| 600 | 10²⁰ | −0.108 | −262 | −230 | −229 | −236 | −333 | 3.80×10¹⁶ |
| 600 | 3×10²⁰ | −0.043 | −164 | −128 | −128 | −135 | −258 | 9.71×10¹⁶ |
| 600 | 10²¹ | +0.060 | −68 | −19 | −22 | −32 | −290 | 1.71×10¹⁷ |
| 900 | 10¹⁷ | −0.721 | −906 | −882 | −877 | −882 | −1117 | 2.96×10¹³ |
| 900 | 3×10¹⁷ | −0.636 | −815 | −791 | −790 | −792 | −1024 | 8.82×10¹³ |
| 900 | 10¹⁸ | −0.543 | −712 | −687 | −687 | −689 | −921 | 2.94×10¹⁴ |
| 900 | 3×10¹⁸ | −0.457 | −617 | −593 | −593 | −594 | −826 | 8.80×10¹⁴ |
| 900 | 10¹⁹ | −0.364 | −513 | −489 | −489 | −490 | −723 | 2.92×10¹⁵ |
| 900 | 3×10¹⁹ | −0.277 | −419 | −395 | −395 | −396 | −630 | 8.67×10¹⁵ |
| 900 | 10²⁰ | −0.181 | −316 | −293 | −293 | −294 | −531 | 2.79×10¹⁶ |
| 900 | 3×10²⁰ | −0.085 | −226 | −204 | −205 | −205 | −449 | 7.53×10¹⁶ |
| 900 | 10²¹ | +0.054 | −155 | −164 | −166 | −154 | −365 | 1.84×10¹⁷ |

With four different tenths of the k-points left out of the fit, the mean S at 300 K and 10¹⁹ electrons per cm³ is −411.4, −411.4, −411.0 and −412.1.

#### Limits

The error bar on a Seebeck coefficient from the bands alone is its largest change when a tenth of the k-points is left out of the fit. That covers the sampling alone, and not the functional or the model. Spin–orbit coupling is left out of S9 and S6, though heavy elements make up much of a band edge in the run that relaxed the cell, so that side's mass is uncertain. No power factor of S9 is given. The least direct gap is under 0.5 eV in the r²SCAN+rVV10 run that relaxed the cell, so the lightest mass is probably too small. The holes are so heavy that they may hop, and the Seebeck coefficient of a band then doesn't apply. The electrons are so heavy that they may hop, and the Seebeck coefficient of a band then doesn't apply. The bands are taken as rigid, and as they are at 0 K. Whether the crystal can be doped so far, or survives these temperatures, isn't decided here.
